# Simulated properties of Si3SnGeO9, polymorph S736

The nominal charges in Si3SnGeO9 are Si +4, Sn +2, Ge +4 and O -2. A structure search gave the polymorphs and their orderings their names. “The learned potential” is the interatomic potential of that search. Our DFT code, like VASP, is a plane-wave DFT code. These logs supplement a report on the compound, whose other calculations supply the inputs that aren't derived here.

S736, an ordered state, as relaxed in r²SCAN+rVV10 with no U, in fractional coordinates:
P21; a 8.230, b 4.869, c 11.102, α 90.0, β 110.7, γ 90.0
Si 2a 0.135 0.986 0.305
Si 2a 0.697 0.514 0.402
Si 2a 0.680 0.984 0.741
Sn 2a 0.680 0.592 0.998
Ge 2a 0.259 0.511 0.750
O 2a 0.418 0.426 0.898
O 2a 0.643 0.898 0.867
O 2a 0.178 0.922 0.456
O 2a 0.745 0.304 0.753
O 2a 0.280 0.340 0.619
O 2a 0.247 0.857 0.707
O 2a 0.830 0.806 0.715
O 2a 0.503 0.951 0.615
O 2a 0.067 0.416 0.774
Si has 4 O at 1.59–1.63 Å; Sn has 3 O at 2.03–2.29 Å; Ge has 4 O at 1.75 Å.
By those neighbours, the Si polyhedra share corners with one another and form chains; the Sn polyhedra share corners with one another and form chains; no two Ge share an anion. All the bonds between cations and anions together form a three-dimensional network.

A calculation below may use another cell or other axes, or relax the structure again.

## Charges and bonding of Si3SnGeO9 in polymorph S736

It is one ordered structure, in space group P21.

Bader's analysis divides space at the surfaces across which the electron density has no gradient, so that each nucleus has a basin. The basins were found in the density of all electrons, rebuilt from the projector-augmented waves, with the weights of Yu and Trinkle in critic2. The smooth valence density was then added up in them, since a grid can't resolve the cusps at the nuclei.

The cell has 28 atoms, and these vectors in Å, which fix the axes x, y and z and all fractional coordinates: a₁ = (0.0000, -4.8695, 0.0000); a₂ = (-8.2300, 0.0000, -0.0195); a₃ = (3.9541, 0.0000, -10.3742). The density is that of r²SCAN+rVV10 in VASP at 600 eV, on a 4×2×2 mesh of k-points, and is tabulated on a grid of 72×120×160 points.

```
       N       E                     dE             d eps       ncg     rms          rms(c)
DAV:   1    -0.301719728452E+03   -0.30172E+03   -0.60196E+00  5008   0.212E+01    0.479E+00
DAV:   2    -0.301797205869E+03   -0.77477E-01   -0.12392E+00  5760   0.105E+01    0.494E+00
DAV:   3    -0.301797651265E+03   -0.44540E-03   -0.68049E-02  5664   0.186E+00    0.410E+00
DAV:   4    -0.301792070658E+03    0.55806E-02   -0.12377E-01  5552   0.367E+00    0.575E-01
DAV:   5    -0.301789892422E+03    0.21782E-02   -0.22646E-02  5752   0.139E+00    0.351E-01
DAV:   6    -0.301789118034E+03    0.77439E-03   -0.10907E-02  5720   0.890E-01    0.124E-01
DAV:   7    -0.301789130863E+03   -0.12828E-04   -0.13245E-03  5752   0.356E-01    0.808E-02
DAV:   8    -0.301788997216E+03    0.13365E-03   -0.52163E-04  5152   0.308E-01    0.309E-02
DAV:   9    -0.301788989070E+03    0.81458E-05   -0.33789E-04  5376   0.147E-01    0.570E-02
DAV:  10    -0.301788995513E+03   -0.64427E-05   -0.37385E-05  2848   0.602E-02
   1 F= -.30178900E+03 E0= -.30178900E+03  d E =-.172798E-18
```

This is critic2's table, with the atoms in order of atomic number. Volumes are in bohr³, each of 0.14818 Å³. The last column has the valence electrons in each basin, and the columns cp, ncp and mult, which label the sites, aren't used. Nor are Pop and Lap, the sums of the whole density and its Laplacian, which the cusps spoil.

```
* Integrated atomic properties
# Integrable properties 1 to 4
# Id   cp   ncp   Name  Z   mult     Volume            Pop             Lap          electrons
  1    1    1      O    8   --   1.01847941E+02  9.28689922E+00  3.13734797E+00  7.29970914E+00
  2    2    2      O    8   --   1.25304380E+02  9.51984135E+00  1.42630767E-01  7.51632074E+00
  3    3    3      O    8   --   1.29109924E+02  9.62145621E+00  3.10985392E-01  7.62769874E+00
  4    4    3      O    8   --   1.29109924E+02  9.62145621E+00  3.10985392E-01  7.62769874E+00
  5    5    4      O    8   --   1.23854087E+02  9.64257350E+00 -1.95648133E+00  7.64071259E+00
  6    6    5      O    8   --   1.24812461E+02  9.43239084E+00  2.95237561E+00  7.45132517E+00
  7    7    6      O    8   --   1.14051665E+02  9.45540703E+00  1.94302891E+00  7.46399795E+00
  8    8    7      O    8   --   1.28785149E+02  9.64762920E+00 -1.38544490E+00  7.63935947E+00
  9    9    6      O    8   --   1.14051665E+02  9.45540703E+00  1.94302891E+00  7.46399795E+00
  10   10   7      O    8   --   1.28785149E+02  9.64762920E+00 -1.38544490E+00  7.63935947E+00
  11   11   5      O    8   --   1.24812461E+02  9.43239084E+00  2.95237561E+00  7.45132517E+00
  12   12   4      O    8   --   1.23854087E+02  9.64257350E+00 -1.95648133E+00  7.64071259E+00
  13   13   8      O    8   --   1.24107048E+02  9.60763143E+00 -1.83090408E-01  7.62895290E+00
  14   14   9      O    8   --   1.23538987E+02  9.58819764E+00 -8.90299419E+00  7.46651797E+00
  15   15   8      O    8   --   1.24107048E+02  9.60763143E+00 -1.83090409E-01  7.62895290E+00
  16   16   9      O    8   --   1.23538987E+02  9.58819764E+00 -8.90299419E+00  7.46651797E+00
  17   17   1      O    8   --   1.01847941E+02  9.28689922E+00  3.13734797E+00  7.29970914E+00
  18   18   2      O    8   --   1.25304380E+02  9.51984135E+00  1.42630767E-01  7.51632074E+00
  19   19   10     Si   14  --   1.98372660E+01  1.08338760E+01 -9.64682851E-01  7.47340412E-01
  20   20   11     Si   14  --   1.98219133E+01  1.05630534E+01 -3.07600465E-01  7.53378174E-01
  21   21   10     Si   14  --   1.98372660E+01  1.08338760E+01 -9.64682851E-01  7.47340412E-01
  22   22   11     Si   14  --   1.98219133E+01  1.05630534E+01 -3.07600465E-01  7.53378174E-01
  23   23   12     Si   14  --   1.99895047E+01  1.05630228E+01 -1.03672795E+00  7.56725655E-01
  24   24   12     Si   14  --   1.99895047E+01  1.05630228E+01 -1.03672795E+00  7.56725655E-01
  25   25   13     Ge   32  --   5.34358502E+01  3.59517641E+01  6.31163022E+00  1.14886429E+01
  26   26   13     Ge   32  --   5.34358502E+01  3.59517641E+01  6.31163022E+00  1.14886429E+01
  27   27   14     Sn   50  --   1.95594885E+02  4.66036549E+01 -6.09767863E-02  1.25193195E+01
  28   28   14     Sn   50  --   1.95594885E+02  4.66036549E+01 -6.09767864E-02  1.25193195E+01
------------------------------------------------------------------------------------------------
  Sum                            2.80818212E+03  4.00634795E+02 -4.33810002E-11  1.88000003E+02
```

critic2 took 5.5 s, reading the grids included, with 16 threads (Intel(R) Xeon(R) Processor @ 2.80GHz).

The basins hold 188.000 of the cell's 188 valence electrons, and fill 416.13 of its 416.13 Å³. An atom's charge is the valence count that the calculation gives it, less the electrons N in its basin. Its radius is that of a sphere of the basin's volume.

| Site | Atoms | Fractional position | Valence | N | Charge (e) | Volume (Å³) | Radius (Å) |
| --- | --- | --- | --- | --- | --- | --- | --- |
| Si1 | 2 | 0.514 0.865 0.695 | 4 | 0.747 | +3.253 | 2.94 | 0.89 |
| Si2 | 2 | 0.986 0.303 0.598 | 4 | 0.753 | +3.247 | 2.94 | 0.89 |
| Si3 | 2 | 0.516 0.320 0.259 | 4 | 0.757 | +3.243 | 2.96 | 0.89 |
| Sn | 2 | 0.908 0.320 0.002 | 14 | 12.519 | +1.481 | 28.98 | 1.91 |
| Ge | 2 | 0.989 0.741 0.250 | 14 | 11.489 | +2.511 | 7.92 | 1.24 |
| O1 | 2 | 0.074 0.582 0.102 | 6 | 7.300 | -1.300 | 15.09 | 1.53 |
| O2 | 2 | 0.602 0.357 0.133 | 6 | 7.516 | -1.516 | 18.57 | 1.64 |
| O3 | 2 | 0.578 0.822 0.544 | 6 | 7.628 | -1.628 | 19.13 | 1.66 |
| O4 | 2 | 0.196 0.255 0.247 | 6 | 7.641 | -1.641 | 18.35 | 1.64 |
| O5 | 2 | 0.160 0.720 0.381 | 6 | 7.451 | -1.451 | 18.50 | 1.64 |
| O6 | 2 | 0.643 0.753 0.293 | 6 | 7.464 | -1.464 | 16.90 | 1.59 |
| O7 | 2 | 0.694 0.170 0.285 | 6 | 7.639 | -1.639 | 19.08 | 1.66 |
| O8 | 2 | 0.549 0.497 0.385 | 6 | 7.629 | -1.629 | 18.39 | 1.64 |
| O9 | 2 | 0.084 0.933 0.226 | 6 | 7.466 | -1.466 | 18.31 | 1.63 |

For an error bar the charges were found again in r²SCAN with lighter settings: 500 eV, a 2×2×1 mesh, a grid of 60×100×144 points and no rVV10.

```
* Integrated atomic properties
# Integrable properties 1 to 4
# Id   cp   ncp   Name  Z   mult     Volume            Pop             Lap          electrons
  1    1    1      O    8   --   1.01748938E+02  9.22308976E+00  2.64086456E-01  7.29724741E+00
  2    2    2      O    8   --   1.25838179E+02  9.57441467E+00 -2.13835276E+00  7.51637469E+00
  3    3    3      O    8   --   1.29599734E+02  9.63391489E+00 -8.15018343E-01  7.62636109E+00
  4    4    3      O    8   --   1.29599734E+02  9.63391489E+00 -8.15018343E-01  7.62636109E+00
  5    5    4      O    8   --   1.23321465E+02  9.60021649E+00  1.53955622E+00  7.63591798E+00
  6    6    5      O    8   --   1.24854388E+02  9.47797759E+00  1.03160730E+00  7.44807892E+00
  7    7    6      O    8   --   1.13981506E+02  9.41146198E+00  1.35008079E+00  7.46062297E+00
  8    8    7      O    8   --   1.28037432E+02  9.70717923E+00 -5.16867478E-01  7.63468921E+00
  9    9    6      O    8   --   1.13981506E+02  9.41146198E+00  1.35008079E+00  7.46062297E+00
  10   10   7      O    8   --   1.28037432E+02  9.70717923E+00 -5.16867478E-01  7.63468921E+00
  11   11   5      O    8   --   1.24854388E+02  9.47797759E+00  1.03160730E+00  7.44807892E+00
  12   12   4      O    8   --   1.23321465E+02  9.60021649E+00  1.53955622E+00  7.63591798E+00
  13   13   8      O    8   --   1.23860584E+02  9.63116821E+00  3.13664872E-01  7.62483712E+00
  14   14   9      O    8   --   1.22929716E+02  9.45467145E+00 -3.12261975E+00  7.46158273E+00
  15   15   8      O    8   --   1.23860584E+02  9.63116821E+00  3.13664872E-01  7.62483712E+00
  16   16   9      O    8   --   1.22929716E+02  9.45467145E+00 -3.12261975E+00  7.46158273E+00
  17   17   1      O    8   --   1.01748938E+02  9.22308976E+00  2.64086456E-01  7.29724741E+00
  18   18   2      O    8   --   1.25838179E+02  9.57441467E+00 -2.13835276E+00  7.51637469E+00
  19   19   10     Si   14  --   2.00754639E+01  1.05732614E+01  2.41325107E-01  7.54562933E-01
  20   20   11     Si   14  --   2.00798960E+01  1.08900296E+01 -1.40158261E+00  7.60758128E-01
  21   21   10     Si   14  --   2.00754639E+01  1.05732614E+01  2.41325107E-01  7.54562933E-01
  22   22   11     Si   14  --   2.00798960E+01  1.08900296E+01 -1.40158261E+00  7.60758128E-01
  23   23   12     Si   14  --   2.02529901E+01  1.14102681E+01  1.36924285E+00  7.65226738E-01
  24   24   12     Si   14  --   2.02529901E+01  1.14102681E+01  1.36924285E+00  7.65226738E-01
  25   25   13     Ge   32  --   5.37137352E+01  2.96734595E+01  1.70433929E+00  1.14956624E+01
  26   26   13     Ge   32  --   5.37137352E+01  2.96734595E+01  1.70433929E+00  1.14956624E+01
  27   27   14     Sn   50  --   1.95797034E+02  4.66881214E+01  1.80538054E-01  1.25180735E+01
  28   28   14     Sn   50  --   1.95797034E+02  4.66881214E+01  1.80538053E-01  1.25180735E+01
------------------------------------------------------------------------------------------------
  Sum                            2.80818212E+03  3.89898469E+02 -2.88880309E-11  1.87999992E+02
```

critic2 took 1.6 s, reading the grids included, with 16 threads (AMD EPYC).

Then they were found with those settings in the hybrid HSE06.

```
       N       E                     dE             d eps       ncg     rms          rms(c)
DAV:   1    -0.251934461335E+03   -0.25193E+03   -0.30876E+00  1372   0.215E+01    0.375E+00
DAV:   2    -0.252025603638E+03   -0.91142E-01   -0.80438E-01  1644   0.714E+00    0.269E+00
DAV:   3    -0.252028020512E+03   -0.24169E-02   -0.50972E-02  1632   0.191E+00    0.226E+00
DAV:   4    -0.252027828230E+03    0.19228E-03   -0.11365E-02  1428   0.822E-01    0.176E+00
DAV:   5    -0.252027705300E+03    0.12293E-03   -0.14527E-03   624   0.478E-01    0.134E+00
DAV:   6    -0.252027607262E+03    0.98039E-04   -0.14035E-03   620   0.583E-01    0.103E+00
DAV:   7    -0.252027560846E+03    0.46415E-04   -0.10758E-03   568   0.487E-01    0.785E-01
DAV:   8    -0.252027555067E+03    0.57786E-05   -0.75705E-04   528   0.567E-01    0.601E-01
DAV:   9    -0.252027614431E+03   -0.59363E-04   -0.11470E-03   524   0.491E-01    0.463E-01
DAV:  10    -0.252027704579E+03   -0.90148E-04   -0.10885E-03   532   0.522E-01    0.359E-01
DAV:  11    -0.252027759835E+03   -0.55257E-04   -0.58298E-04   472   0.424E-01    0.274E-01
DAV:  12    -0.252027810008E+03   -0.50173E-04   -0.51729E-04   472   0.447E-01    0.210E-01
DAV:  13    -0.252027851933E+03   -0.41925E-04   -0.41449E-04   464   0.383E-01    0.162E-01
DAV:  14    -0.252027891313E+03   -0.39380E-04   -0.37848E-04   464   0.394E-01
   1 F= -.25202789E+03 E0= -.25202789E+03  d E =-.331692E-13
```

```
* Integrated atomic properties
# Integrable properties 1 to 4
# Id   cp   ncp   Name  Z   mult     Volume            Pop             Lap          electrons
  1    1    1      O    8   --   1.02217359E+02  9.23939637E+00  4.01207065E-01  7.31302706E+00
  2    2    2      O    8   --   1.25949732E+02  9.57638309E+00 -2.32097185E+00  7.51883985E+00
  3    3    3      O    8   --   1.29490053E+02  9.62673982E+00 -8.24874569E-01  7.61850435E+00
  4    4    3      O    8   --   1.29490056E+02  9.62674368E+00 -8.24881527E-01  7.61850707E+00
  5    5    4      O    8   --   1.23187018E+02  9.59394432E+00  1.29235293E+00  7.62958134E+00
  6    6    5      O    8   --   1.25065105E+02  9.48017273E+00  1.31763548E+00  7.45009563E+00
  7    7    6      O    8   --   1.14159965E+02  9.41438821E+00  1.35662139E+00  7.46344804E+00
  8    8    7      O    8   --   1.27784885E+02  9.69955405E+00 -6.34743613E-01  7.62699876E+00
  9    9    6      O    8   --   1.14160016E+02  9.41439082E+00  1.35663760E+00  7.46344940E+00
  10   10   7      O    8   --   1.27784737E+02  9.69954991E+00 -6.34706302E-01  7.62699587E+00
  11   11   5      O    8   --   1.25065102E+02  9.48017219E+00  1.31769304E+00  7.45009454E+00
  12   12   4      O    8   --   1.23187000E+02  9.59394324E+00  1.29233983E+00  7.62957973E+00
  13   13   8      O    8   --   1.23826654E+02  9.62415880E+00  1.65028865E-01  7.61718549E+00
  14   14   9      O    8   --   1.23033845E+02  9.45739005E+00 -2.94438039E+00  7.46467074E+00
  15   15   8      O    8   --   1.23826640E+02  9.62415873E+00  1.65089455E-01  7.61718570E+00
  16   16   9      O    8   --   1.23033774E+02  9.45738920E+00 -2.94430781E+00  7.46467098E+00
  17   17   1      O    8   --   1.02217300E+02  9.23939487E+00  4.01203585E-01  7.31302670E+00
  18   18   2      O    8   --   1.25949509E+02  9.57638097E+00 -2.32101779E+00  7.51883442E+00
  19   19   10     Si   14  --   2.03020054E+01  1.05897367E+01  2.57552212E-01  7.70581795E-01
  20   20   11     Si   14  --   2.03004042E+01  1.09063230E+01 -1.35827698E+00  7.76491821E-01
  21   21   10     Si   14  --   2.03019562E+01  1.05897322E+01  2.57553442E-01  7.70579477E-01
  22   22   11     Si   14  --   2.03005042E+01  1.09063300E+01 -1.35826930E+00  7.76494804E-01
  23   23   12     Si   14  --   2.04893549E+01  1.14271435E+01  1.40096619E+00  7.81686162E-01
  24   24   12     Si   14  --   2.04894697E+01  1.14271536E+01  1.40098443E+00  7.81691449E-01
  25   25   13     Ge   32  --   5.28483203E+01  2.96474678E+01  1.62496206E+00  1.14695797E+01
  26   26   13     Ge   32  --   5.28483178E+01  2.96474680E+01  1.62493373E+00  1.14695792E+01
  27   27   14     Sn   50  --   1.95436325E+02  4.66664895E+01  2.66840431E-01  1.24993004E+01
  28   28   14     Sn   50  --   1.95436710E+02  4.66666457E+01  2.66828394E-01  1.24993114E+01
------------------------------------------------------------------------------------------------
  Sum                            2.80818212E+03  3.89898741E+02 -1.46208046E-11  1.87999992E+02
```

The error bar is the root of the sum of the squares of the two changes in each element's mean. It covers the settings and the choice between these two functionals, and not the choice of how to divide space.

| Element | First run (e) | Lighter settings (e) | HSE06 (e) | ± |
| --- | --- | --- | --- | --- |
| Si | +3.248 | +3.240 | +3.224 | 0.018 |
| Sn | +1.481 | +1.482 | +1.501 | 0.019 |
| Ge | +2.511 | +2.504 | +2.530 | 0.027 |
| O | -1.526 | -1.523 | -1.522 | 0.003 |

Hirshfeld's rule divides space otherwise. It shares the density at each point among the atoms in proportion to their free, neutral densities, and usually gives smaller charges. Here it was applied to the smooth valence density of the first run.

```
* Integrated atomic properties
# Integrable properties 1 to 4
# Id   cp   ncp   Name  Z   mult     Volume            Pop             Lap          electrons
  1    1    1      O    8   --   5.92821898E+01  8.31121291E+00 -2.40810452E+00  6.33675687E+00
  2    2    2      O    8   --   6.49156430E+01  8.35526173E+00 -2.61321540E+00  6.33775313E+00
  3    3    3      O    8   --   6.61912501E+01  8.25886474E+00 -2.95373630E+00  6.24473414E+00
  4    4    3      O    8   --   6.61912501E+01  8.25886474E+00 -2.95373630E+00  6.24473414E+00
  5    5    4      O    8   --   6.26188808E+01  8.27213542E+00 -3.00164136E+00  6.25132768E+00
  6    6    5      O    8   --   6.80328816E+01  8.26993100E+00 -2.52525030E+00  6.29456068E+00
  7    7    6      O    8   --   6.30754071E+01  8.28057557E+00 -2.58793717E+00  6.29569948E+00
  8    8    7      O    8   --   6.58954946E+01  8.28150681E+00 -2.95018397E+00  6.25306303E+00
  9    9    6      O    8   --   6.30754071E+01  8.28057557E+00 -2.58793717E+00  6.29569948E+00
  10   10   7      O    8   --   6.58954946E+01  8.28150681E+00 -2.95018397E+00  6.25306303E+00
  11   11   5      O    8   --   6.80328816E+01  8.26993100E+00 -2.52525030E+00  6.29456068E+00
  12   12   4      O    8   --   6.26188808E+01  8.27213542E+00 -3.00164136E+00  6.25132768E+00
  13   13   8      O    8   --   6.61657543E+01  8.25125341E+00 -2.90585509E+00  6.25352740E+00
  14   14   9      O    8   --   6.62813290E+01  8.41487318E+00 -2.60953979E+00  6.29868609E+00
  15   15   8      O    8   --   6.61657543E+01  8.25125341E+00 -2.90585509E+00  6.25352740E+00
  16   16   9      O    8   --   6.62813290E+01  8.41487318E+00 -2.60953979E+00  6.29868609E+00
  17   17   1      O    8   --   5.92821898E+01  8.31121291E+00 -2.40810452E+00  6.33675687E+00
  18   18   2      O    8   --   6.49156430E+01  8.35526173E+00 -2.61321540E+00  6.33775313E+00
  19   19   10     Si   14  --   1.46178735E+02  1.35737741E+01  5.89781164E+00  3.52969171E+00
  20   20   11     Si   14  --   1.38853104E+02  1.33098665E+01  5.93067736E+00  3.54464840E+00
  21   21   10     Si   14  --   1.46178735E+02  1.35737741E+01  5.89781164E+00  3.52969171E+00
  22   22   11     Si   14  --   1.38853104E+02  1.33098665E+01  5.93067736E+00  3.54464840E+00
  23   23   12     Si   14  --   1.40510015E+02  1.33274475E+01  5.84345281E+00  3.56118019E+00
  24   24   12     Si   14  --   1.40510015E+02  1.33274475E+01  5.84345281E+00  3.56118019E+00
  25   25   13     Ge   32  --   1.42785875E+02  3.78353458E+01  3.96742093E+00  1.32993356E+01
  26   26   13     Ge   32  --   1.42785875E+02  3.78353458E+01  3.96742093E+00  1.32993356E+01
  27   27   14     Sn   50  --   2.53304500E+02  4.75753488E+01  2.91610114E+00  1.34990369E+01
  28   28   14     Sn   50  --   2.53304500E+02  4.75753488E+01  2.91610114E+00  1.34990369E+01
------------------------------------------------------------------------------------------------
  Sum                            2.80818212E+03  4.00634795E+02  5.42911049E-10  1.88000003E+02
```

critic2 took 11.3 s, reading the grids included, with 16 threads (Intel(R) Xeon(R) Processor @ 2.80GHz).

| Element | Valence | Mean N | Hirshfeld charge (e) | Bader charge (e) |
| --- | --- | --- | --- | --- |
| Si | 4 | 3.545 | +0.455 | +3.248 |
| Sn | 14 | 13.499 | +0.501 | +1.481 |
| Ge | 14 | 13.299 | +0.701 | +2.511 |
| O | 6 | 6.285 | -0.285 | -1.526 |

The nominal charges are oxidation states that were assumed with the composition, and not calculated, so they need not be this structure's. Against them the mean Bader charges are Si +3.25 for +4 (81%), Sn +1.48 for +2 (74%), Ge +2.51 for +4 (63%) and O -1.53 for -2 (76%).

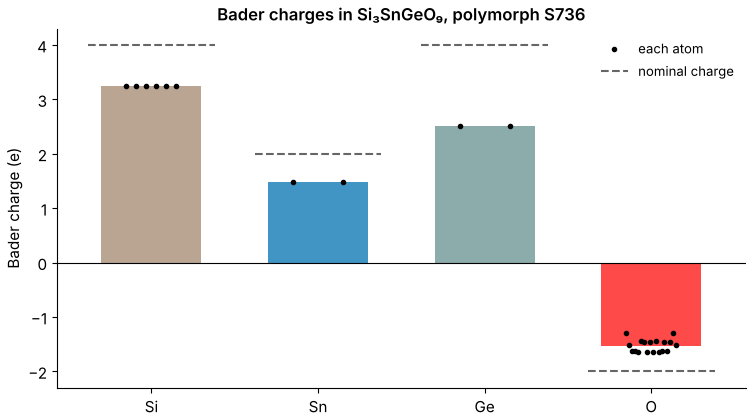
The Bader charge of each atom (dots) and each element's mean (bars), with the assumed nominal charges (dashed).

Neighbours are pairs with no third atom in the sphere that they span, and within 1.2 times either atom's nearest distance, with each distance scaled by the two covalent radii. A contact with under a fifth of the density of the densest one between the same elements is left out, as is one whose line dips twice. Along each pair's straight line the density of all electrons was interpolated, and its least value found. That lies close to the bond critical point of an unbent bond. It is low where closed shells touch, and higher where electrons are shared. Its place divides the distance into two radii.

| Pair | Distance (Å) | In the cell | Least density (e/Å³) | First radius (Å) | Second radius (Å) |
| --- | --- | --- | --- | --- | --- |
| Ge–O6 | 1.746 | 2 | 1.082 | 0.84 | 0.91 |
| Ge–O5 | 1.746 | 2 | 1.079 | 0.84 | 0.91 |
| Ge–O1 | 1.750 | 2 | 1.092 | 0.84 | 0.91 |
| Ge–O9 | 1.754 | 2 | 1.058 | 0.84 | 0.91 |
| Si3–O2 | 1.591 | 2 | 1.165 | 0.67 | 0.92 |
| Si1–O7 | 1.611 | 2 | 1.093 | 0.68 | 0.93 |
| Si2–O3 | 1.611 | 2 | 1.087 | 0.68 | 0.93 |
| Si1–O3 | 1.615 | 2 | 1.072 | 0.68 | 0.94 |
| Si2–O8 | 1.617 | 2 | 1.087 | 0.68 | 0.94 |
| Si1–O9 | 1.620 | 2 | 1.076 | 0.68 | 0.94 |
| Si1–O4 | 1.621 | 2 | 1.067 | 0.68 | 0.94 |
| Si3–O7 | 1.621 | 2 | 1.060 | 0.68 | 0.94 |
| Si2–O5 | 1.623 | 2 | 1.071 | 0.68 | 0.94 |
| Si3–O8 | 1.631 | 2 | 1.041 | 0.67 | 0.96 |
| Si2–O6 | 1.632 | 2 | 1.041 | 0.67 | 0.96 |
| Si3–O4 | 1.635 | 2 | 1.026 | 0.67 | 0.96 |
| Sn–O2 | 2.030 | 2 | 0.693 | 1.04 | 0.99 |
| Sn–O1 | 2.199 | 2 | 0.478 | 1.12 | 1.08 |
| Sn–O1 | 2.293 | 2 | 0.398 | 1.17 | 1.12 |

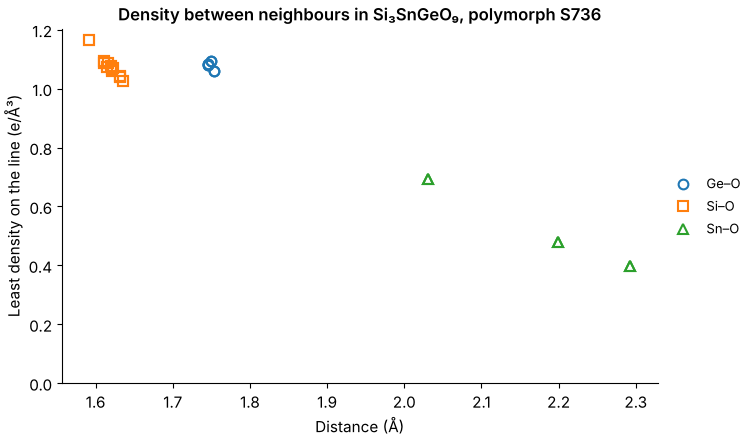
The least electron density on the straight line between each pair of neighbours, against their distance.

This is the density in e/Å³ along the densest contact of each pair of elements, against the share of the way from the first atom to the second.

| Share | Ge–O, 1.75 Å | Si–O, 1.59 Å | Sn–O, 2.03 Å |
| --- | --- | --- | --- |
| 0.15 | 63.4 | 37.4 | 33.3 |
| 0.20 | 30.4 | 15.7 | 21.7 |
| 0.25 | 12.7 | 6.32 | 11.9 |
| 0.30 | 5.29 | 2.73 | 5.7 |
| 0.35 | 2.48 | 1.51 | 2.68 |
| 0.40 | 1.45 | 1.18 | 1.37 |
| 0.45 | 1.13 | 1.21 | 0.854 |
| 0.50 | 1.11 | 1.4 | 0.698 |
| 0.55 | 1.27 | 1.72 | 0.739 |
| 0.60 | 1.59 | 2.17 | 0.937 |
| 0.65 | 2.09 | 2.8 | 1.33 |
| 0.70 | 2.82 | 3.66 | 1.97 |
| 0.75 | 3.84 | 4.75 | 2.98 |
| 0.80 | 5.12 | 6.04 | 4.44 |
| 0.85 | 6.92 | 8.34 | 6.29 |

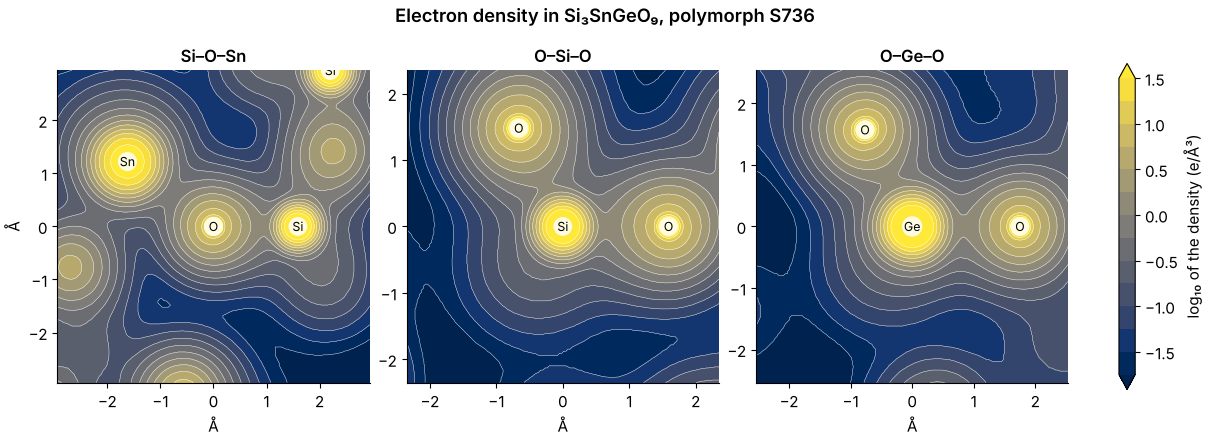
The density of all electrons in planes through Si–O–Sn, O–Si–O and O–Ge–O, with contours a quarter of a decade apart. Atoms within 0.35 Å of a plane are labelled.

The electron localisation function, ELF, is near 1 where electrons pair, 0.5 in a uniform gas, and near 0 between closed shells. It was found from the smooth valence orbitals on a grid of 30×50×70 points, so it is only qualitative near a nucleus, and means nothing inside the cores. These are its values along the same lines.

| Share | Ge–O | Si–O | Sn–O |
| --- | --- | --- | --- |
| 0.25 | 0.03 | 0.35 | 0.03 |
| 0.30 | 0.08 | 0.54 | 0.09 |
| 0.35 | 0.17 | 0.69 | 0.17 |
| 0.40 | 0.26 | 0.77 | 0.22 |
| 0.45 | 0.35 | 0.82 | 0.23 |
| 0.50 | 0.49 | 0.84 | 0.26 |
| 0.55 | 0.65 | 0.85 | 0.38 |
| 0.60 | 0.76 | 0.85 | 0.60 |
| 0.65 | 0.80 | 0.84 | 0.77 |
| 0.70 | 0.79 | 0.80 | 0.83 |
| 0.75 | 0.73 | 0.73 | 0.82 |

| Pair | Mean ELF where the density is least |
| --- | --- |
| Ge–O | 0.42 |
| Si–O | 0.81 |
| Sn–O | 0.23 |

Only the outer shell of Si counts in this ELF, which raises it beside that element even where a bond is ionic. A high value there doesn't show covalent bonding.

Its maxima above 0.6 that lie over 0.45 Å from every nucleus mark bonding pairs, lone pairs, or the closed outer shell of an anion or a cation. One this close to a heavy atom can lie inside its core. In a void with almost no density the function is unreliable. Those over 0.5 Å beyond the nearest atom's covalent radius aren't listed. This is the highest beside each site.

| Nearest site | ELF | Fractional position | Distance (Å) | Next nearest | Its distance (Å) |
| --- | --- | --- | --- | --- | --- |
| Sn | 0.90 | 0.100 0.140 0.943 | 1.68 | O7 | 2.92 |
| O5 | 0.88 | 0.567 0.300 0.586 | 0.64 | Ge | 2.01 |
| O6 | 0.88 | 0.067 0.220 0.743 | 0.64 | Si2 | 2.00 |
| O9 | 0.88 | 0.667 0.080 0.814 | 0.58 | Si1 | 1.95 |
| O8 | 0.88 | 0.100 0.520 0.571 | 0.60 | Si3 | 1.92 |
| O7 | 0.87 | 0.633 0.120 0.300 | 0.58 | Si1 | 1.86 |
| O4 | 0.87 | 0.633 0.740 0.800 | 0.62 | Si1 | 1.90 |
| O3 | 0.87 | 0.700 0.840 0.543 | 0.61 | Si1 | 1.86 |
| O1 | 0.87 | 0.167 0.540 0.114 | 0.62 | Ge | 2.00 |
| O2 | 0.87 | 0.033 0.600 0.886 | 0.57 | Si3 | 1.94 |

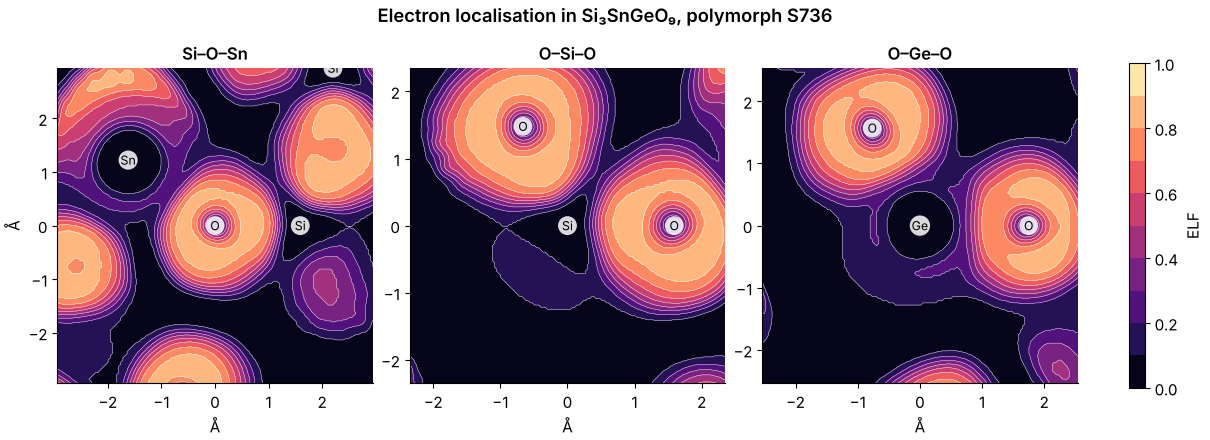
The electron localisation function of the valence electrons in planes through Si–O–Sn, O–Si–O and O–Ge–O. Atoms within 0.35 Å of a plane are labelled, and values inside their cores mean nothing. Any specks or ragged edges where the density is low are numerical noise.

VASP averages an electron's electrostatic energy in the smooth density over a small sphere round each nucleus. Between atoms of one element, a lower energy tends to bind the core electrons more tightly. It isn't a core level, which also feels exchange and correlation, and the true shape of the atom's own shells inside its sphere. So calculated core levels can split by more or less. These are VASP's values in eV, with the atoms in order of atomic number.

```
 average (electrostatic) potential at core
       1-121.6999       2-120.8178       3-121.9152       4-121.9152       5-121.8833
       6-121.8268       7-121.9665       8-121.7450       9-121.9665      10-121.7450
      11-121.8268      12-121.8833      13-121.6458      14-121.9226      15-121.6458
      16-121.9226      17-121.6999      18-120.8178      19 -89.8687      20 -89.8195
      21 -89.8687      22 -89.8195      23 -89.5081      24 -89.5081      25 -37.6157
      26 -37.6157      27 -82.7815      28 -82.7815
```

| Site | Energy at the core (eV) | Below the element's mean (eV) | Madelung potential of the Bader charges (V) | Of the nominal charges (V) |
| --- | --- | --- | --- | --- |
| Si1 | -89.869 | +0.14 | -38.04 | -47.04 |
| Si2 | -89.820 | +0.09 | -37.65 | -47.00 |
| Si3 | -89.508 | -0.22 | -38.28 | -47.78 |
| Sn | -82.781 | 0.00 | -16.28 | -22.51 |
| Ge | -37.616 | 0.00 | -28.97 | -43.83 |
| O1 | -121.700 | -0.01 | +14.10 | +22.04 |
| O2 | -120.818 | -0.90 | +19.09 | +24.11 |
| O3 | -121.915 | +0.20 | +25.73 | +31.58 |
| O4 | -121.883 | +0.17 | +25.76 | +31.18 |
| O5 | -121.827 | +0.11 | +21.63 | +30.20 |
| O6 | -121.966 | +0.25 | +21.72 | +30.37 |
| O7 | -121.745 | +0.03 | +25.89 | +31.53 |
| O8 | -121.646 | -0.07 | +25.57 | +31.10 |
| O9 | -121.923 | +0.21 | +21.58 | +30.06 |

The Madelung potentials are Ewald sums over point charges at the other nuclei. A higher one binds electrons more tightly, but it leaves out the atom's own charge and the shapes of its neighbours, so it need not follow small shifts. Their energy, E = ½ Σ qV, is -27.76 eV per atom with the Bader charges and -46.86 with the nominal ones.

## Thermal expansion and heat capacity of polymorph S736

The phonons here are calculated in the learned interatomic potential that was used for the structure search.

A harmonic crystal doesn't expand. A real one does because its frequencies change with strain, so that straining it can lower the phonons' free energy at the cost of some elastic energy. Two routes are taken. The first expands to first order about the static structure, which gives every direction. The second finds the least of the free energy over several volumes, which also gives the bulk modulus against temperature, but it keeps the static shape of the cell at each volume. Neither includes the change of frequency that the phonons' own amplitudes bring.

### Polymorph S736

The structure (P2_1, 28 atoms) was taken from DFT and relaxed again in the learned potential, since phonons need a structure at rest in the forces that are used. Its volume went from 14.862 to 14.995 Å³ per atom, a change of 0.9%, and the furthest that an atom moved within the cell was 0.063 Å. The conventional cell is then a = 8.266, b = 4.894 and c = 11.124 Å, with α = 90.0°, β = 111.1° and γ = 90.0°.

The force constants come from moving each of the 28 atoms of the primitive cell by ±0.02 Å along three axes, in a supercell of 2744 atoms whose shortest repeat is 36.2 Å. On a mesh of 12×8×6 wave vectors, which avoids Γ, the frequencies reach 37.00 THz and average 14.95 THz. The lowest is 0.07 THz, so none on this mesh is imaginary.

The softest interpolated modes were calculated again in supercells that hold their wave vectors, which are given in the conventional cell's reciprocal axes.

| q | Atoms in the supercell | Lowest mode as interpolated (THz) | Calculated directly (THz) |
| --- | --- | --- | --- |
| (1/15, 1/30, −1/10) | 840 | 0.15i | 0.34 |

The mesh's modes are spread as follows, per atom of the crystal. Each mode is divided among the elements by their shares of its kinetic energy.

| Frequency (THz) | All | O | Si | Ge | Sn |
| --- | --- | --- | --- | --- | --- |
| 0.00 to 1.23 | 0.0208 | 0.0074 | 0.0038 | 0.0031 | 0.0065 |
| 1.23 to 2.47 | 0.1995 | 0.0809 | 0.0291 | 0.0226 | 0.0669 |
| 2.47 to 3.70 | 0.2190 | 0.0946 | 0.0256 | 0.0271 | 0.0717 |
| 3.70 to 4.93 | 0.1553 | 0.0892 | 0.0200 | 0.0182 | 0.0279 |
| 4.93 to 6.17 | 0.1406 | 0.0850 | 0.0180 | 0.0226 | 0.0150 |
| 6.17 to 7.40 | 0.1569 | 0.1106 | 0.0178 | 0.0179 | 0.0106 |
| 7.40 to 8.64 | 0.1633 | 0.1268 | 0.0191 | 0.0146 | 0.0029 |
| 8.64 to 9.87 | 0.1344 | 0.0978 | 0.0178 | 0.0163 | 0.0024 |
| 9.87 to 11.10 | 0.1741 | 0.1332 | 0.0280 | 0.0112 | 0.0016 |
| 11.10 to 12.34 | 0.1775 | 0.1435 | 0.0249 | 0.0067 | 0.0024 |
| 12.34 to 13.57 | 0.1625 | 0.1249 | 0.0285 | 0.0069 | 0.0021 |
| 13.57 to 14.80 | 0.1288 | 0.0964 | 0.0273 | 0.0031 | 0.0020 |
| 14.80 to 16.04 | 0.0293 | 0.0181 | 0.0099 | 0.0009 | 0.0004 |
| 16.04 to 17.27 | 0.0740 | 0.0490 | 0.0200 | 0.0044 | 0.0006 |
| 17.27 to 18.50 | 0.0640 | 0.0386 | 0.0193 | 0.0057 | 0.0004 |
| 18.50 to 19.74 | 0.0257 | 0.0119 | 0.0117 | 0.0020 | 0.0001 |
| 19.74 to 20.97 | 0.0978 | 0.0476 | 0.0396 | 0.0105 | 0.0002 |
| 20.97 to 22.21 | 0.0729 | 0.0325 | 0.0362 | 0.0041 | 0.0001 |
| 22.21 to 23.44 | 0.0890 | 0.0628 | 0.0157 | 0.0104 | 0.0001 |
| 23.44 to 24.67 | 0.0973 | 0.0304 | 0.0653 | 0.0016 | 0.0000 |
| 24.67 to 25.91 | 0.0458 | 0.0101 | 0.0356 | 0.0001 | 0.0000 |
| 28.37 to 29.61 | 0.0179 | 0.0136 | 0.0039 | 0.0003 | 0.0000 |
| 29.61 to 30.84 | 0.1259 | 0.0957 | 0.0278 | 0.0024 | 0.0000 |
| 30.84 to 32.07 | 0.1522 | 0.1128 | 0.0389 | 0.0003 | 0.0001 |
| 32.07 to 33.31 | 0.0627 | 0.0482 | 0.0143 | 0.0003 | 0.0000 |
| 33.31 to 34.54 | 0.1197 | 0.0942 | 0.0248 | 0.0006 | 0.0000 |
| 34.54 to 35.78 | 0.0831 | 0.0652 | 0.0176 | 0.0003 | 0.0000 |
| 35.78 to 37.01 | 0.0100 | 0.0074 | 0.0026 | 0.0000 | 0.0000 |

#### Heat capacity and entropy

With x = hν/kT, a mode adds k·x²eˣ/(eˣ − 1)² to the heat capacity, k[x/(eˣ − 1) − ln(1 − e⁻ˣ)] to the entropy, and hν/2 + kT ln(1 − e⁻ˣ) to the free energy. These are averaged over the mesh, and given per atom. The mean square frequency is 333.56 THz², which corresponds to a Debye temperature of (h/k)·√(5⟨ν²⟩/3) = 1132 K.

| T (K) | Free energy (meV) | Energy (meV) | Entropy (k) | Cv (k) | Cv (J/(g K)) |
| --- | --- | --- | --- | --- | --- |
| 0 | 92.77 | 92.77 | 0.0000 | 0.0000 | 0.0000 |
| 30 | 92.72 | 92.90 | 0.0699 | 0.1668 | 0.0463 |
| 40 | 92.64 | 93.09 | 0.1317 | 0.2677 | 0.0743 |
| 50 | 92.49 | 93.36 | 0.2020 | 0.3652 | 0.1013 |
| 75 | 91.85 | 94.40 | 0.3942 | 0.5954 | 0.1652 |
| 100 | 90.79 | 95.92 | 0.5953 | 0.8105 | 0.2249 |
| 125 | 89.29 | 97.88 | 0.7977 | 1.0076 | 0.2795 |
| 150 | 87.35 | 100.24 | 0.9973 | 1.1847 | 0.3287 |
| 200 | 82.22 | 106.02 | 1.3808 | 1.4849 | 0.4119 |
| 250 | 75.49 | 112.96 | 1.7393 | 1.7292 | 0.4797 |
| 300 | 67.27 | 120.86 | 2.0730 | 1.9306 | 0.5356 |
| 350 | 57.66 | 129.55 | 2.3835 | 2.0965 | 0.5816 |
| 400 | 46.76 | 138.88 | 2.6726 | 2.2327 | 0.6194 |
| 450 | 34.66 | 148.75 | 2.9422 | 2.3443 | 0.6504 |
| 500 | 21.43 | 159.05 | 3.1941 | 2.4358 | 0.6758 |
| 600 | −8.11 | 180.68 | 3.6512 | 2.5736 | 0.7140 |
| 700 | −41.34 | 203.29 | 4.0555 | 2.6690 | 0.7404 |
| 800 | −77.88 | 226.60 | 4.4166 | 2.7369 | 0.7593 |
| 900 | −117.36 | 250.41 | 4.7420 | 2.7866 | 0.7731 |
| 1000 | −159.52 | 274.59 | 5.0376 | 2.8237 | 0.7834 |

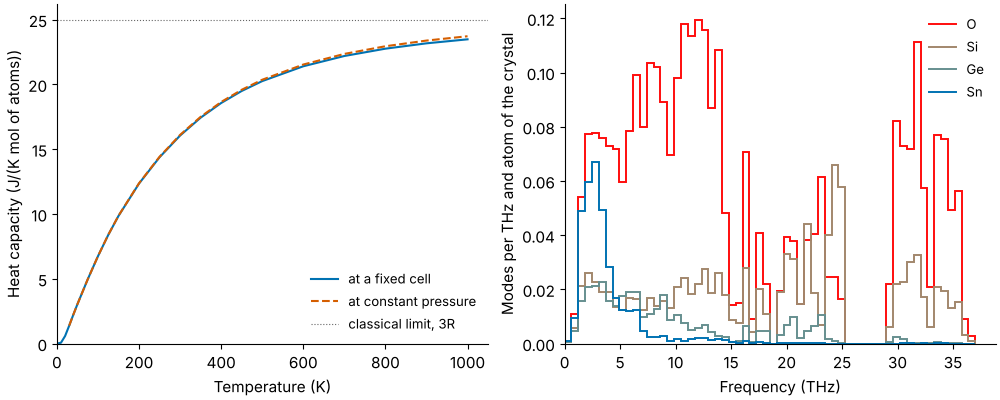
The lattice's heat capacity in S736 (left), and the density of the phonons from which it comes, divided among the elements by their shares of each mode's kinetic energy (right).

#### Stiffness

The cell was strained by ±0.6% in each of the six Voigt directions, with shears as engineering strains, and its atoms were relaxed each time. x, y and z are the Cartesian axes in which the conventional cell's unit vectors are a = (1.000, 0.000, 0.000), b = (0.000, 1.000, 0.000), c = (−0.360, 0.000, 0.933). Stresses are in GPa, and positive in tension.

| Strain | xx | yy | zz | yz | xz | xy | Energy (meV/atom) | Largest shift (Å) |
| --- | --- | --- | --- | --- | --- | --- | --- | --- |
| +xx | 0.453 | 0.035 | 0.102 | 0.000 | 0.070 | 0.000 | 0.128 | 0.019 |
| −xx | −0.453 | −0.037 | −0.106 | 0.000 | −0.071 | 0.000 | 0.127 | 0.018 |
| +yy | 0.036 | 0.374 | 0.035 | 0.000 | −0.007 | 0.000 | 0.106 | 0.023 |
| −yy | −0.034 | −0.386 | −0.041 | 0.000 | 0.008 | 0.000 | 0.108 | 0.022 |
| +zz | 0.103 | 0.035 | 0.383 | 0.000 | −0.008 | 0.000 | 0.108 | 0.029 |
| −zz | −0.104 | −0.043 | −0.377 | 0.000 | 0.015 | 0.000 | 0.106 | 0.031 |
| +yz | 0.000 | −0.002 | −0.001 | 0.143 | 0.001 | −0.052 | 0.045 | 0.015 |
| −yz | 0.000 | −0.002 | −0.002 | −0.143 | 0.001 | 0.052 | 0.046 | 0.015 |
| +xz | 0.071 | −0.008 | −0.011 | 0.000 | 0.124 | 0.000 | 0.035 | 0.017 |
| −xz | −0.070 | 0.007 | 0.011 | 0.000 | −0.124 | 0.000 | 0.035 | 0.017 |
| +xy | 0.001 | 0.000 | 0.000 | −0.052 | 0.000 | 0.234 | 0.071 | 0.009 |
| −xy | 0.001 | 0.000 | 0.000 | 0.052 | 0.000 | −0.234 | 0.071 | 0.009 |

Each column of the stiffness is the difference between two such stresses over 0.012. So C₁₁ = (0.453 − (−0.453))/0.012 = 75.5 GPa. Making the matrix symmetric and giving it the relaxed structure's symmetry changes no entry by more than 0.1 GPa.

| C (GPa) | xx | yy | zz | yz | xz | xy |
| --- | --- | --- | --- | --- | --- | --- |
| xx | 75.5 | 5.9 | 17.3 | 0.0 | 11.8 | 0.0 |
| yy | 5.9 | 63.3 | 6.4 | 0.0 | −1.3 | 0.0 |
| zz | 17.3 | 6.4 | 63.3 | 0.0 | −1.9 | 0.0 |
| yz | 0.0 | 0.0 | 0.0 | 23.9 | 0.0 | −8.6 |
| xz | 11.8 | −1.3 | −1.9 | 0.0 | 20.7 | 0.0 |
| xy | 0.0 | 0.0 | 0.0 | −8.6 | 0.0 | 39.1 |

Its least eigenvalue is 17.5 GPa, so it resists every strain. Its inverse is the compliance S, and one over the sum of S's upper left nine entries is the static bulk modulus under even pressure, 28.3 GPa.

#### Grüneisen parameters

The force constants were calculated again in each of the twelve strained cells. A mode with eigenvector e and angular frequency ω then has γᵢ = −⟨e|∂D/∂εᵢ|e⟩/(2ω²) = −∂ln ω/∂εᵢ, where D is the dynamical matrix, and its volume parameter is the mean of γ along x, y and z. The optical modes at Γ are these. Each tensor is given the relaxed structure's symmetry, since a supercell can have less. Modes within 0.005 THz share their mean. No separate long-range electric term is added to the phonons, so the splitting of longitudinal from transverse optical modes is missing at Γ and rough near it.

| Mode | THz | Mostly | γ xx | γ yy | γ zz | γ volume |
| --- | --- | --- | --- | --- | --- | --- |
| 4 | 1.08 | O 52% | −4.17 | 1.63 | −3.55 | −2.03 |
| 5 | 1.44 | O 48% | −1.16 | 2.88 | 2.91 | 1.54 |
| 6 | 1.67 | O 50% | −1.91 | 1.98 | −3.39 | −1.11 |
| 7 | 2.04 | O 45% | 0.89 | 1.00 | 0.25 | 0.71 |
| 8 | 2.52 | Sn 61% | −0.19 | 0.93 | 0.76 | 0.50 |
| 9 | 2.91 | Sn 43% | −0.30 | 1.58 | 2.21 | 1.16 |
| 10 | 2.95 | Sn 47% | 0.41 | 0.68 | −0.17 | 0.30 |
| 11 | 3.23 | O 47% | 0.10 | 0.22 | 0.17 | 0.16 |
| 12 | 3.36 | O 43% | 0.39 | 1.10 | 0.67 | 0.72 |
| 13 | 3.52 | O 70% | 1.41 | 0.41 | 0.13 | 0.65 |
| 14 | 3.85 | Sn 50% | 0.45 | −0.05 | 0.61 | 0.34 |
| 15 | 4.10 | O 38% | 0.13 | 0.80 | 0.35 | 0.43 |
| 16 | 4.30 | O 81% | −0.40 | 0.07 | −0.27 | −0.20 |
| 17 | 4.76 | O 61% | −0.15 | 1.06 | 0.03 | 0.31 |
| 18 | 5.15 | O 59% | 0.24 | 1.06 | 1.35 | 0.88 |
| 19 | 5.49 | O 63% | 0.04 | 0.36 | −0.63 | −0.08 |
| 20 | 5.84 | O 64% | 1.17 | 1.05 | −0.94 | 0.43 |
| 21 | 5.96 | O 61% | 1.02 | 0.86 | −0.39 | 0.50 |
| 22 | 6.52 | O 66% | 0.72 | 0.31 | 0.97 | 0.67 |
| 23 | 6.58 | O 72% | 0.47 | −0.02 | 0.17 | 0.21 |
| 24 | 6.98 | O 83% | 0.53 | 1.04 | −0.65 | 0.31 |
| 25 | 7.31 | O 62% | 0.47 | 0.29 | −0.14 | 0.21 |
| 26 | 7.45 | O 80% | 0.43 | −0.24 | 0.17 | 0.12 |
| 27 | 7.72 | O 86% | −0.24 | −0.10 | 0.71 | 0.12 |
| 28 | 7.99 | O 65% | 0.06 | 0.02 | 0.32 | 0.13 |
| 29 | 8.13 | O 89% | −0.22 | −0.12 | 0.10 | −0.08 |
| 30 | 8.23 | O 67% | −0.04 | −0.28 | 0.09 | −0.08 |
| 31 | 8.73 | O 77% | 0.60 | 0.60 | −0.11 | 0.36 |
| 32 | 9.04 | O 78% | 0.14 | −0.26 | −0.22 | −0.12 |
| 33 | 9.61 | O 69% | 0.41 | 0.43 | −0.39 | 0.15 |
| 34 | 9.96 | O 76% | 0.14 | 0.71 | 0.21 | 0.35 |
| 35 | 10.20 | O 83% | 0.12 | 0.36 | 0.75 | 0.41 |
| 36 | 10.27 | O 76% | 0.14 | −0.06 | 0.36 | 0.15 |
| 37 | 10.81 | O 83% | 0.19 | 0.35 | 0.40 | 0.31 |
| 38 | 10.95 | O 77% | 0.55 | 0.73 | 0.51 | 0.60 |
| 39 | 11.19 | O 91% | 0.61 | 0.10 | 0.27 | 0.33 |
| 40 | 11.35 | O 83% | 0.57 | 0.25 | −0.20 | 0.21 |
| 41 | 11.75 | O 93% | 0.26 | 0.61 | 0.36 | 0.41 |
| 42 | 11.80 | O 68% | 0.33 | 0.35 | 0.19 | 0.29 |
| 43 | 12.17 | O 81% | 0.63 | 0.34 | 0.53 | 0.50 |
| 44 | 12.55 | O 70% | 0.17 | 0.70 | −0.12 | 0.25 |
| 45 | 12.58 | O 80% | 0.48 | 0.45 | 0.10 | 0.34 |
| 46 | 13.26 | O 68% | 0.15 | 0.48 | 0.17 | 0.27 |
| 47 | 13.28 | O 74% | 0.44 | 0.22 | −0.04 | 0.21 |
| 48 | 13.69 | O 77% | 0.29 | 0.20 | 0.20 | 0.23 |
| 49 | 13.99 | O 70% | 0.65 | 0.27 | 0.14 | 0.35 |
| 50 | 14.02 | O 77% | 0.52 | 0.56 | 0.27 | 0.45 |
| 51 | 14.34 | O 74% | 0.61 | 0.79 | 0.07 | 0.49 |
| 52 | 15.10 | O 64% | 0.35 | 0.64 | 0.26 | 0.42 |
| 53 | 15.74 | O 69% | 0.53 | 1.11 | 0.28 | 0.64 |
| 54 | 16.64 | O 65% | 0.33 | 0.48 | 0.23 | 0.35 |
| 55 | 17.23 | O 62% | 0.29 | 0.44 | 0.24 | 0.32 |
| 56 | 18.04 | O 54% | 0.53 | 0.52 | 0.14 | 0.40 |
| 57 | 19.54 | Si 46% | 0.56 | 0.48 | 0.05 | 0.36 |
| 58 | 19.63 | Si 46% | 0.64 | 0.52 | 0.00 | 0.39 |
| 59 | 20.33 | O 48% | 0.23 | 0.67 | 0.33 | 0.41 |
| 60 | 20.52 | O 48% | 0.23 | 0.70 | 0.28 | 0.40 |
| 61 | 22.00 | O 49% | 0.33 | 0.19 | 0.23 | 0.25 |
| 62 | 22.74 | O 54% | 0.33 | 0.32 | 0.62 | 0.43 |
| 63 | 22.90 | O 77% | 0.62 | 0.23 | 0.79 | 0.55 |
| 64 | 23.15 | O 58% | 0.46 | 0.23 | 0.56 | 0.42 |
| 65 | 23.89 | Si 58% | 0.42 | 0.21 | −0.07 | 0.19 |
| 66 | 24.01 | Si 76% | 0.53 | 0.50 | 0.12 | 0.38 |
| 67 | 24.10 | Si 71% | 0.47 | 0.54 | 0.16 | 0.39 |
| 68 | 24.42 | Si 81% | 0.31 | 0.28 | 0.13 | 0.24 |
| 69 | 29.47 | O 76% | 0.03 | −0.27 | 0.04 | −0.07 |
| 70 | 29.48 | O 76% | 0.04 | −0.28 | 0.05 | −0.07 |
| 71 | 30.21 | O 77% | 0.21 | 0.02 | 0.11 | 0.11 |
| 72 | 30.47 | O 75% | 0.15 | 0.06 | 0.13 | 0.11 |
| 73 | 30.82 | O 73% | 0.13 | 0.19 | 0.52 | 0.28 |
| 74 | 30.90 | O 75% | 0.11 | 0.09 | 0.33 | 0.18 |
| 75 | 31.62 | O 86% | 0.03 | −0.25 | −0.11 | −0.11 |
| 76 | 31.67 | O 77% | 0.05 | −0.14 | −0.15 | −0.08 |
| 77 | 31.94 | O 77% | 0.05 | −0.21 | −0.11 | −0.09 |
| 78 | 31.98 | O 76% | −0.02 | −0.14 | 0.05 | −0.04 |
| 79 | 33.50 | O 72% | 0.03 | −0.01 | 0.13 | 0.05 |
| 80 | 33.53 | O 77% | −0.10 | 0.02 | 0.20 | 0.04 |
| 81 | 34.37 | O 80% | −0.26 | −0.23 | −0.14 | −0.21 |
| 82 | 34.51 | O 80% | −0.19 | −0.18 | −0.07 | −0.15 |
| 83 | 34.98 | O 82% | 0.12 | −0.18 | 0.12 | 0.02 |
| 84 | 35.42 | O 77% | 0.23 | −0.11 | 0.09 | 0.07 |

Over the whole mesh, with the branches numbered by frequency at each wave vector:

| Branch | Range (THz) | Mean γ | Its standard deviation | Heat capacity at 300 K (k) | Mostly |
| --- | --- | --- | --- | --- | --- |
| 1 | 0.07 to 1.96 | 0.55 | 0.52 | 0.993 | Sn 38% |
| 2 | 0.29 to 2.02 | 0.56 | 0.44 | 0.995 | Sn 40% |
| 3 | 0.55 to 2.17 | 0.27 | 0.45 | 0.994 | O 39% |
| 4 | 1.14 to 2.29 | 0.35 | 0.51 | 0.992 | O 42% |
| 5 | 1.48 to 2.51 | 0.38 | 0.34 | 0.990 | O 45% |
| 6 | 1.68 to 2.61 | 0.41 | 0.31 | 0.989 | O 43% |
| 7 | 1.99 to 2.98 | 0.35 | 0.24 | 0.986 | O 42% |
| 8 | 2.32 to 3.10 | 0.27 | 0.21 | 0.984 | O 40% |
| 9 | 2.55 to 3.28 | 0.28 | 0.19 | 0.982 | O 42% |
| 10 | 2.81 to 3.34 | 0.23 | 0.19 | 0.980 | O 44% |
| 11 | 2.97 to 3.74 | 0.27 | 0.19 | 0.977 | O 44% |
| 12 | 3.19 to 3.94 | 0.34 | 0.20 | 0.974 | O 45% |
| 13 | 3.39 to 4.15 | 0.31 | 0.22 | 0.971 | O 52% |
| 14 | 3.60 to 4.24 | 0.33 | 0.19 | 0.968 | O 51% |
| 15 | 3.93 to 4.76 | 0.15 | 0.18 | 0.961 | O 60% |
| 16 | 4.10 to 4.95 | 0.13 | 0.18 | 0.956 | O 60% |
| 17 | 4.27 to 5.67 | 0.06 | 0.17 | 0.949 | O 59% |
| 18 | 4.49 to 5.74 | 0.12 | 0.18 | 0.944 | O 62% |
| 19 | 4.98 to 5.95 | 0.14 | 0.20 | 0.936 | O 60% |
| 20 | 5.26 to 6.14 | 0.20 | 0.20 | 0.932 | O 61% |
| 21 | 5.49 to 6.65 | 0.20 | 0.13 | 0.923 | O 62% |
| 22 | 6.16 to 6.75 | 0.20 | 0.12 | 0.916 | O 67% |
| 23 | 6.40 to 7.20 | 0.23 | 0.14 | 0.910 | O 69% |
| 24 | 6.60 to 7.32 | 0.18 | 0.11 | 0.905 | O 70% |
| 25 | 6.97 to 7.65 | 0.19 | 0.14 | 0.894 | O 79% |
| 26 | 7.15 to 7.81 | 0.21 | 0.20 | 0.888 | O 78% |
| 27 | 7.61 to 8.17 | 0.11 | 0.11 | 0.879 | O 76% |
| 28 | 7.84 to 8.30 | 0.13 | 0.09 | 0.872 | O 79% |
| 29 | 7.97 to 8.77 | 0.10 | 0.09 | 0.864 | O 80% |
| 30 | 8.23 to 8.89 | 0.11 | 0.06 | 0.857 | O 73% |
| 31 | 8.69 to 9.18 | 0.08 | 0.06 | 0.847 | O 70% |
| 32 | 8.93 to 9.40 | 0.06 | 0.08 | 0.838 | O 72% |
| 33 | 9.52 to 9.82 | 0.18 | 0.05 | 0.823 | O 76% |
| 34 | 9.60 to 10.36 | 0.23 | 0.12 | 0.813 | O 76% |
| 35 | 9.97 to 10.49 | 0.24 | 0.06 | 0.805 | O 73% |
| 36 | 10.21 to 10.67 | 0.26 | 0.08 | 0.796 | O 75% |
| 37 | 10.59 to 10.85 | 0.39 | 0.08 | 0.787 | O 80% |
| 38 | 10.71 to 11.04 | 0.38 | 0.08 | 0.781 | O 77% |
| 39 | 10.97 to 11.35 | 0.30 | 0.07 | 0.771 | O 80% |
| 40 | 11.17 to 11.66 | 0.28 | 0.05 | 0.762 | O 83% |
| 41 | 11.54 to 11.87 | 0.32 | 0.04 | 0.752 | O 84% |
| 42 | 11.65 to 12.17 | 0.28 | 0.06 | 0.746 | O 80% |
| 43 | 12.05 to 12.38 | 0.33 | 0.08 | 0.734 | O 79% |
| 44 | 12.14 to 12.58 | 0.31 | 0.04 | 0.727 | O 76% |
| 45 | 12.38 to 12.89 | 0.28 | 0.04 | 0.720 | O 76% |
| 46 | 12.53 to 13.24 | 0.28 | 0.05 | 0.712 | O 76% |
| 47 | 13.01 to 13.62 | 0.34 | 0.06 | 0.698 | O 78% |
| 48 | 13.19 to 13.75 | 0.25 | 0.06 | 0.689 | O 79% |
| 49 | 13.68 to 14.07 | 0.39 | 0.03 | 0.673 | O 79% |
| 50 | 13.72 to 14.23 | 0.41 | 0.03 | 0.670 | O 79% |
| 51 | 14.03 to 14.88 | 0.31 | 0.07 | 0.654 | O 70% |
| 52 | 14.15 to 15.76 | 0.27 | 0.05 | 0.631 | O 61% |
| 53 | 15.78 to 16.46 | 0.49 | 0.05 | 0.586 | O 68% |
| 54 | 16.42 to 16.68 | 0.38 | 0.03 | 0.574 | O 65% |
| 55 | 17.09 to 17.84 | 0.45 | 0.05 | 0.543 | O 62% |
| 56 | 17.54 to 18.33 | 0.46 | 0.05 | 0.525 | O 59% |
| 57 | 19.51 to 20.00 | 0.43 | 0.04 | 0.463 | O 49% |
| 58 | 19.64 to 20.28 | 0.43 | 0.04 | 0.453 | O 48% |
| 59 | 20.31 to 21.08 | 0.42 | 0.02 | 0.434 | O 47% |
| 60 | 20.50 to 21.22 | 0.39 | 0.02 | 0.425 | O 48% |
| 61 | 21.79 to 22.05 | 0.28 | 0.05 | 0.392 | Si 50% |
| 62 | 21.86 to 22.83 | 0.33 | 0.03 | 0.380 | Si 55% |
| 63 | 22.75 to 23.07 | 0.57 | 0.02 | 0.364 | O 79% |
| 64 | 22.78 to 23.47 | 0.56 | 0.03 | 0.360 | O 78% |
| 65 | 23.70 to 24.07 | 0.28 | 0.03 | 0.335 | Si 59% |
| 66 | 24.01 to 24.18 | 0.37 | 0.02 | 0.328 | Si 69% |
| 67 | 24.15 to 24.87 | 0.32 | 0.03 | 0.316 | Si 76% |
| 68 | 24.45 to 24.95 | 0.29 | 0.03 | 0.310 | Si 77% |
| 69 | 29.46 to 29.93 | −0.01 | 0.04 | 0.198 | O 76% |
| 70 | 29.49 to 29.99 | 0.00 | 0.04 | 0.196 | O 77% |
| 71 | 30.03 to 30.49 | 0.08 | 0.03 | 0.188 | O 77% |
| 72 | 30.40 to 30.79 | 0.12 | 0.05 | 0.183 | O 74% |
| 73 | 30.78 to 31.21 | 0.23 | 0.03 | 0.174 | O 70% |
| 74 | 31.06 to 31.65 | 0.11 | 0.10 | 0.170 | O 72% |
| 75 | 31.64 to 31.84 | −0.03 | 0.05 | 0.163 | O 78% |
| 76 | 31.74 to 31.92 | 0.00 | 0.04 | 0.162 | O 76% |
| 77 | 31.94 to 32.55 | −0.03 | 0.02 | 0.155 | O 77% |
| 78 | 32.15 to 33.03 | −0.01 | 0.02 | 0.148 | O 77% |
| 79 | 33.20 to 33.78 | −0.05 | 0.07 | 0.135 | O 77% |
| 80 | 33.54 to 34.14 | −0.08 | 0.05 | 0.132 | O 79% |
| 81 | 34.25 to 34.53 | −0.13 | 0.03 | 0.125 | O 80% |
| 82 | 34.48 to 35.11 | −0.08 | 0.04 | 0.121 | O 78% |
| 83 | 34.96 to 35.55 | −0.04 | 0.04 | 0.115 | O 80% |
| 84 | 35.20 to 37.00 | −0.01 | 0.05 | 0.109 | O 77% |

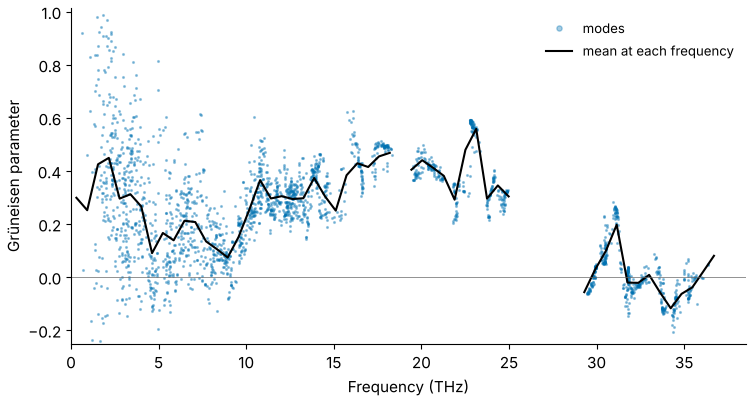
The volume Grüneisen parameters of 2,500 modes of S736 picked at random from the mesh, of which 26 lie outside the plot. A positive one softens as the crystal swells. Modes with a negative one hold 9.7% of the heat capacity at 300 K.

#### Expansion to first order

Warming at a fixed cell builds up a thermal pressure, positive in compression, whose slope with temperature is Σ c·γᵢ/V over the modes, where c is a mode's heat capacity. Letting the cell yield turns that into α = S·Σ c·γ/V. At 300 K, Cv = 1.9306 k per atom and V = 14.995 Å³ per atom, so Cv/V = 1.7776 MPa/K.

| Direction | γ, weighted by heat capacity | Thermal pressure's slope (MPa/K) | α (10⁻⁶/K) |
| --- | --- | --- | --- |
| xx | 0.223 | 0.397 | 7.62 |
| yy | 0.397 | 0.705 | 9.84 |
| zz | 0.181 | 0.322 | 1.36 |
| yz | 0.000 | 0.000 | 0.00 |
| xz | −0.214 | −0.380 | −21.98 |
| xy | 0.000 | 0.000 | 0.00 |

The first three add up to a volume coefficient of 18.8×10⁻⁶/K, and the shears are engineering strains. The tensor's principal values are −6.9, 9.8, 15.9×10⁻⁶/K. Zero-point motion alone swells the static cell by 0.67% in volume. The heat capacity at constant pressure adds T·V·α·C·α, which is 0.0061 k per atom at 300 K.

| T (K) | γ = αBV/Cv | α along a (10⁻⁶/K) | along b | along c | α volume | Volume over the static one (%) | Cp (J/(K mol of atoms)) |
| --- | --- | --- | --- | --- | --- | --- | --- |
| 30 | 0.480 | 0.00 | 2.22 | 1.51 | 2.60 | 0.669 | 1.387 |
| 40 | 0.445 | 0.30 | 3.03 | 2.34 | 3.87 | 0.673 | 2.226 |
| 50 | 0.414 | 0.66 | 3.60 | 3.07 | 4.92 | 0.677 | 3.038 |
| 75 | 0.361 | 1.64 | 4.58 | 4.46 | 6.98 | 0.692 | 4.953 |
| 100 | 0.332 | 2.62 | 5.35 | 5.50 | 8.75 | 0.712 | 6.744 |
| 125 | 0.319 | 3.54 | 6.09 | 6.35 | 10.44 | 0.736 | 8.387 |
| 150 | 0.313 | 4.39 | 6.80 | 7.07 | 12.03 | 0.764 | 9.863 |
| 200 | 0.308 | 5.80 | 8.08 | 8.18 | 14.86 | 0.831 | 12.370 |
| 250 | 0.304 | 6.85 | 9.09 | 8.97 | 17.10 | 0.911 | 14.415 |
| 300 | 0.300 | 7.62 | 9.84 | 9.54 | 18.82 | 1.001 | 16.103 |
| 350 | 0.295 | 8.19 | 10.39 | 9.95 | 20.11 | 1.099 | 17.496 |
| 400 | 0.291 | 8.60 | 10.78 | 10.26 | 21.08 | 1.202 | 18.643 |
| 450 | 0.286 | 8.91 | 11.07 | 10.48 | 21.82 | 1.309 | 19.584 |
| 500 | 0.283 | 9.15 | 11.29 | 10.65 | 22.39 | 1.420 | 20.360 |
| 600 | 0.277 | 9.48 | 11.58 | 10.89 | 23.18 | 1.648 | 21.532 |
| 700 | 0.273 | 9.69 | 11.76 | 11.04 | 23.70 | 1.882 | 22.352 |
| 800 | 0.270 | 9.83 | 11.87 | 11.14 | 24.04 | 2.121 | 22.943 |
| 900 | 0.268 | 9.92 | 11.95 | 11.21 | 24.29 | 2.363 | 23.381 |
| 1000 | 0.267 | 9.99 | 12.01 | 11.26 | 24.47 | 2.607 | 23.716 |

Under 30 K the mesh is too coarse for the few modes that count.

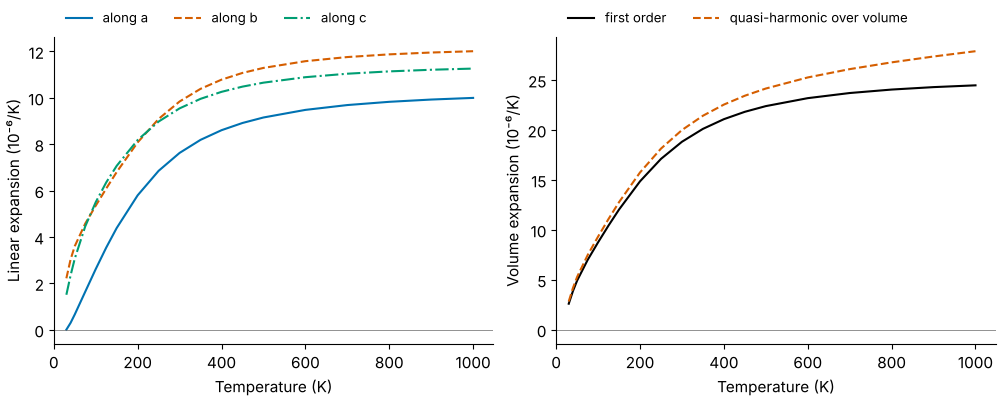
The coefficients of thermal expansion of S736, along the conventional cell's axes to first order (left) and of its volume (right). The quasi-harmonic curve ends where its least free energy leaves the volumes in the fit, or at 1,000 K.

#### The quasi-harmonic approximation over volume

At each of these volumes the cell's shape and the atoms were relaxed in the static potential, and the phonons were calculated again. Energies are in meV per atom, the static one being measured from the static minimum.

| Change (%) | Volume (Å³/atom) | Static energy | Static pressure (GPa) | Lowest mode (THz) | Mean (THz) | Phonons' free energy at 0 K | 300 K | 600 K | 900 K | In the fit |
| --- | --- | --- | --- | --- | --- | --- | --- | --- | --- | --- |
| −3.5 | 14.470 | 1.73 | 1.091 | 0.09 | 15.055 | 93.40 | 68.22 | −6.54 | −115.11 | yes |
| −2.0 | 14.695 | 0.55 | 0.597 | 0.02 | 15.011 | 93.12 | 67.80 | −7.23 | −116.11 | yes |
| −1.0 | 14.845 | 0.13 | 0.291 | 0.09 | 14.983 | 92.95 | 67.53 | −7.67 | −116.74 | yes |
| 0.0 | 14.995 | 0.00 | 0.000 | 0.04 | 14.954 | 92.77 | 67.27 | −8.10 | −117.36 | yes |
| 1.0 | 15.145 | 0.13 | −0.277 | 0.02 | 14.926 | 92.59 | 67.00 | −8.54 | −117.99 | yes |
| 2.0 | 15.295 | 0.51 | −0.541 | 0.07 | 14.898 | 92.42 | 66.74 | −8.99 | −118.63 | yes |
| 3.5 | 15.520 | 1.54 | −0.912 | 0.06 | 14.857 | 92.16 | 66.34 | −9.64 | −119.57 | yes |
| 5.0 | 15.744 | 3.07 | −1.262 | 0.09 | 14.815 | 91.90 | 65.95 | −10.30 | −120.51 | yes |
| 7.0 | 16.044 | 5.84 | −1.694 | 0.02 | 14.758 | 91.55 | 65.40 | −11.20 | −121.82 | yes |
| 9.5 | 16.419 | 10.39 | −2.194 | 0.07 | 14.686 | 91.11 | 64.73 | −12.34 | −123.45 | yes |

The static energy is fitted by a third-order Birch–Murnaghan curve, which gives the calculated pressures within 0.02 GPa, and the phonons' free energy by a parabola, which misses it at 300 K by at most 0.013 meV per atom. Their sum F is least at the equilibrium volume. There B = V·∂²F/∂V², α = (∂s/∂V)/B with s the entropy, and Cp = Cv + T·V·B·α².

| T (K) | Volume (Å³/atom) | B (GPa) | α volume (10⁻⁶/K) | The same to first order | Cp (J/(K mol of atoms)) |
| --- | --- | --- | --- | --- | --- |
| 0 | 15.0971 | 27.7 | 0.0 | 0.0 | 0.000 |
| 50 | 15.0985 | 27.7 | 5.3 | 4.9 | 3.046 |
| 75 | 15.1010 | 27.7 | 7.5 | 7.0 | 4.961 |
| 100 | 15.1039 | 27.7 | 9.3 | 8.8 | 6.754 |
| 125 | 15.1078 | 27.6 | 11.1 | 10.4 | 8.397 |
| 150 | 15.1127 | 27.6 | 12.8 | 12.0 | 9.874 |
| 200 | 15.1234 | 27.5 | 15.7 | 14.9 | 12.381 |
| 250 | 15.1360 | 27.4 | 18.1 | 17.1 | 14.422 |
| 300 | 15.1507 | 27.3 | 20.0 | 18.8 | 16.105 |
| 350 | 15.1663 | 27.2 | 21.4 | 20.1 | 17.494 |
| 400 | 15.1828 | 27.1 | 22.5 | 21.1 | 18.635 |
| 450 | 15.2004 | 26.9 | 23.4 | 21.8 | 19.572 |
| 500 | 15.2184 | 26.8 | 24.1 | 22.4 | 20.343 |
| 600 | 15.2564 | 26.5 | 25.3 | 23.2 | 21.508 |
| 700 | 15.2954 | 26.3 | 26.1 | 23.7 | 22.321 |
| 800 | 15.3359 | 26.0 | 26.8 | 24.0 | 22.907 |
| 900 | 15.3778 | 25.7 | 27.4 | 24.3 | 23.341 |
| 1000 | 15.4202 | 25.4 | 27.9 | 24.5 | 23.672 |

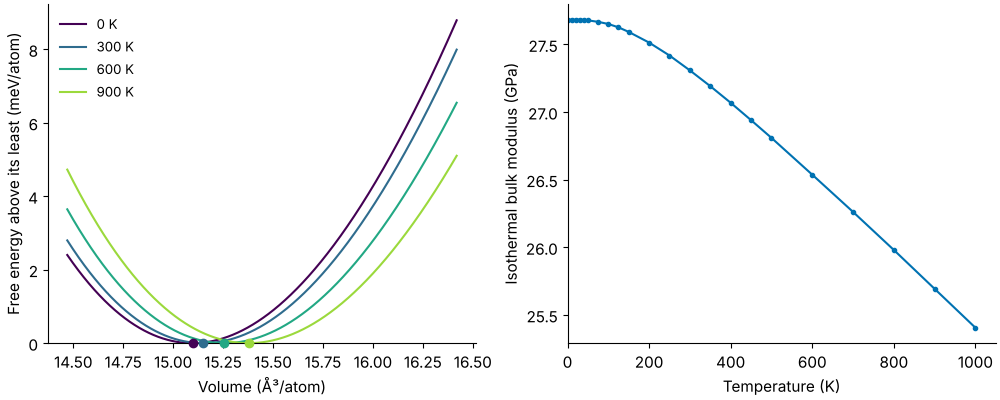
The fitted quasi-harmonic free energy of S736 against volume, each curve measured from its own lowest value, with a dot on each minimum that lies inside the range (left). The bulk modulus is the curvature at the minimum (right).

#### Error bars

The first-order calculation was repeated with a supercell of 1204 atoms, a mesh of 10×6×4 and strains of ±1.0%. Its lowest mode is 0.14i THz. At 300 K the two runs give the following.

| Run | α along a (10⁻⁶/K) | along b | along c | α volume | γ = αBV/Cv | Static B (GPa) | Cp (J/(K mol of atoms)) | Entropy (J/(K mol of atoms)) |
| --- | --- | --- | --- | --- | --- | --- | --- | --- |
| Main | 7.62 | 9.84 | 9.54 | 18.82 | 0.30 | 28.34 | 16.10 | 17.24 |
| Repeated | 7.41 | 10.06 | 9.77 | 19.24 | 0.31 | 28.40 | 16.10 | 17.24 |

The fit over volume was repeated without an outer volume.

| Fit | B (GPa) | α volume (10⁻⁶/K) |
| --- | --- | --- |
| All volumes | 27.31 | 19.99 |
| Without the smallest | 27.12 | 19.90 |
| Without the largest | 27.38 | 19.94 |

| Value | Source | Arithmetic | Change |
| --- | --- | --- | --- |
| Volume expansion, first order (10⁻⁶/K) | supercell, mesh and strain | 19.24 − 18.82 | 0.42 |
| Volume expansion, first order (10⁻⁶/K) | the two theories | 19.99 − 18.82 | 1.17 |
| Volume expansion, quasi-harmonic over volume (10⁻⁶/K) | the two theories | 18.82 − 19.99 | −1.17 |
| Volume expansion, quasi-harmonic over volume (10⁻⁶/K) | the fit's range | 19.90 − 19.99 | −0.09 |
| Grüneisen parameter, αBV/Cv | supercell, mesh and strain | 0.31 − 0.30 | 0.01 |
| Grüneisen parameter, αBV/Cv | the two theories | 1.17 × 0.0159, which is BV/Cv in 10⁶ K | 0.02 |
| Cp (J/(K mol of atoms)) | supercell, mesh and strain | 16.10 − 16.10 | 0.00 |
| Cp (J/(K mol of atoms)) | the expansion's bar | 2 × 1.24/32.69 × 0.05, which is Cp − Cv; 32.69 is the sum of the principal expansions without their signs | 0.00 |
| Vibrational entropy (J/(K mol of atoms)) | supercell, mesh and strain | 17.24 − 17.24 | 0.00 |
| Static bulk modulus (GPa) | supercell, mesh and strain | 28.40 − 28.34 | 0.06 |
| Bulk modulus, quasi-harmonic over volume (GPa) | the fit's range | 27.12 − 27.31 | −0.19 |

A value's bar is the root of the sum of the squares of its changes, and at least one in the last place that is printed.

### The polymorph's values

| At 300 K | Value | Error bar | The bar covers |
| --- | --- | --- | --- |
| Volume expansion, first order (10⁻⁶/K) | 18.8 | ±1.2 | supercell, mesh and strain; the two theories |
| Volume expansion, quasi-harmonic over volume (10⁻⁶/K) | 20.0 | ±1.2 | the two theories; the fit's range |
| Grüneisen parameter, αBV/Cv | 0.30 | ±0.02 | supercell, mesh and strain; the two theories |
| Cp (J/(K mol of atoms)) | 16.10 | ±0.01 | supercell, mesh and strain; the expansion's bar |
| Vibrational entropy (J/(K mol of atoms)) | 17.24 | ±0.01 | supercell, mesh and strain |
| Static bulk modulus (GPa) | 28.3 | ±0.1 | supercell, mesh and strain |
| Bulk modulus, quasi-harmonic over volume (GPa) | 27.3 | ±0.2 | the fit's range |
| Cp (J/(g K)) | 0.537 | ±0.001 | supercell, mesh and strain; the expansion's bar |
| Debye temperature of the hot limit, from the mean square frequency (K) | 1132 | not calculated | nothing |

The linear expansion of S736 at 300 K, to first order and in 10⁻⁶/K, is:

| Run | Along a | Along b | Along c | Least principal value | Middle | Greatest |
| --- | --- | --- | --- | --- | --- | --- |
| Main | 7.6 | 9.8 | 9.5 | −6.9 | 9.8 | 15.9 |
| Repeated with other settings | 7.4 | 10.1 | 9.8 | −6.6 | 10.1 | 15.8 |

No bar covers anharmonicity beyond the quasi-harmonic level or the functional's error. With the force constants interpolated between the supercell's own wave vectors, S736 has imaginary modes down to 0.15i THz, which are left out of any sum that meets them. At q = (1/15, 1/30, −1/10) in the conventional cell's reciprocal axes, interpolation gives 0.15i THz, and a supercell that holds that wave vector gives 0.34 THz. So that mode is an artefact of the interpolation. No separate long-range electric term is added to the phonons, so the splitting of longitudinal from transverse optical modes is missing at Γ and rough near it. Values above room temperature assume that the phase survives.

## Thermal conductivity of the lattice of polymorph S736

The phonons here are calculated in the learned interatomic potential that was used for the structure search.

Phonons carry heat in two ways. Each mode travels as a particle until it is scattered, which gives κ = Σ c·v·v·τ/V from its heat capacity c, group velocity v and lifetime τ. Where branches lie closer together than their widths, heat also passes between them like a wave. That second part, the coherence, comes from the terms of the Green–Kubo formula that join two different branches at one wave vector, each weighted by a Lorentzian of their difference in frequency with the sum of their widths. It is negligible in simple crystals, but its share grows with temperature, and it can dominate in large or soft cells. Both need the modes' widths, and so the cubic part of the energy.

### Polymorph S736

The structure (28 atoms in the primitive cell) is at rest in the potential, and its harmonic constants come from a supercell of 2744 atoms.

#### How anharmonic it is

Six supercells were drawn at each temperature from the harmonic phonons' own distribution of displacements, with zero-point motion and without modes under 0.3 THz. The measure is the rms of the force that the harmonic constants miss, over the rms of the whole force. The test's supercell is smaller than the phonons', and has harmonic constants of its own. Perturbation theory is taken here to be rough where that passes 0.4.

| T (K) | All atoms | O | Si | Ge | Sn |
| --- | --- | --- | --- | --- | --- |
| 100 | 0.164 | 0.156 | 0.174 | 0.166 | 0.211 |
| 300 | 0.205 | 0.207 | 0.203 | 0.196 | 0.262 |
| 600 | 0.272 | 0.279 | 0.251 | 0.284 | 0.364 |

#### Third-order force constants

Each atom of the primitive cell was moved by ±0.03 Å along each axis, together with each atom within 5.36 Å of it, in a supercell of 112 atoms. That took 45,360 supercells. From the force F on a third atom, Φ = −[F(+,+) − F(+,−) − F(−,+) + F(−,−)]/(4h²), where h is the step. The constants were kept for the 29,920 ordered sets of three atoms, the first in the primitive cell, that all lie within that range of one another. They should not depend on the order of the three, and averaging over the orders changed them by 0.29%. They should also sum to zero over any one atom, since moving the whole crystal costs nothing. The cut-off breaks that rule slightly, and restoring it changed them by 0.44%.

#### Widths

A mode decays into two others, or merges with one, at a rate given by the golden rule, and its width is that rate over 2π. The sum runs over a mesh of 216 wave vectors, of which 70 are distinct, with tetrahedra for the conservation of energy. Natural isotopes add a width that doesn't depend on temperature. Widths here are full widths in THz, and a lifetime is τ = 1/(2π × width). These are the optical modes at Γ. The rule fails for a mode that is wider than its frequency, and overstates the isotopes' width in a flat branch. No separate long-range electric term is added to the phonons, so the splitting of longitudinal from transverse optical modes is missing at Γ and rough near it.

| Mode | THz | Width at 100 K | 300 K | 600 K | From isotopes | Lifetime at 300 K (ps) |
| --- | --- | --- | --- | --- | --- | --- |
| 4 | 1.08 | 0.0050 | 0.0228 | 0.0491 | 0.0000 | 6.96 |
| 5 | 1.44 | 0.0050 | 0.0202 | 0.0426 | 0.0001 | 7.85 |
| 6 | 1.67 | 0.0059 | 0.0247 | 0.0518 | 0.0001 | 6.42 |
| 7 | 2.04 | 0.0058 | 0.0260 | 0.0555 | 0.0003 | 6.05 |
| 8 | 2.52 | 0.0151 | 0.0609 | 0.1275 | 0.0006 | 2.59 |
| 9 | 2.91 | 0.0152 | 0.0577 | 0.1208 | 0.0008 | 2.72 |
| 10 | 2.95 | 0.0067 | 0.0291 | 0.0615 | 0.0008 | 5.34 |
| 11 | 3.23 | 0.0190 | 0.0776 | 0.1630 | 0.0007 | 2.03 |
| 12 | 3.36 | 0.0190 | 0.0743 | 0.1549 | 0.0015 | 2.10 |
| 13 | 3.52 | 0.0247 | 0.1014 | 0.2132 | 0.0002 | 1.57 |
| 14 | 3.85 | 0.0181 | 0.0696 | 0.1460 | 0.0012 | 2.25 |
| 15 | 4.10 | 0.0201 | 0.0744 | 0.1548 | 0.0005 | 2.12 |
| 16 | 4.30 | 0.0378 | 0.1376 | 0.2853 | 0.0001 | 1.16 |
| 17 | 4.76 | 0.0394 | 0.1388 | 0.2877 | 0.0008 | 1.14 |
| 18 | 5.15 | 0.0437 | 0.1482 | 0.3046 | 0.0007 | 1.07 |
| 19 | 5.49 | 0.0416 | 0.1384 | 0.2841 | 0.0007 | 1.14 |
| 20 | 5.84 | 0.0609 | 0.1984 | 0.4072 | 0.0006 | 0.800 |
| 21 | 5.96 | 0.0379 | 0.1326 | 0.2749 | 0.0008 | 1.19 |
| 22 | 6.52 | 0.0635 | 0.2024 | 0.4145 | 0.0009 | 0.783 |
| 23 | 6.58 | 0.0344 | 0.1207 | 0.2517 | 0.0008 | 1.31 |
| 24 | 6.98 | 0.0481 | 0.1502 | 0.3079 | 0.0003 | 1.06 |
| 25 | 7.31 | 0.0373 | 0.1354 | 0.2847 | 0.0007 | 1.17 |
| 26 | 7.45 | 0.0267 | 0.1038 | 0.2211 | 0.0004 | 1.53 |
| 27 | 7.72 | 0.0574 | 0.1955 | 0.4104 | 0.0007 | 0.811 |
| 28 | 7.99 | 0.0388 | 0.1320 | 0.2753 | 0.0016 | 1.19 |
| 29 | 8.13 | 0.0425 | 0.1467 | 0.3046 | 0.0009 | 1.08 |
| 30 | 8.23 | 0.0356 | 0.1109 | 0.2295 | 0.0011 | 1.42 |
| 31 | 8.73 | 0.0629 | 0.2086 | 0.4316 | 0.0012 | 0.759 |
| 32 | 9.04 | 0.0509 | 0.1699 | 0.3551 | 0.0010 | 0.932 |
| 33 | 9.61 | 0.0352 | 0.1234 | 0.2645 | 0.0025 | 1.26 |
| 34 | 9.96 | 0.0374 | 0.1171 | 0.2474 | 0.0013 | 1.34 |
| 35 | 10.20 | 0.0934 | 0.2795 | 0.5787 | 0.0023 | 0.565 |
| 36 | 10.27 | 0.0884 | 0.2689 | 0.5630 | 0.0012 | 0.589 |
| 37 | 10.81 | 0.0495 | 0.1508 | 0.3130 | 0.0017 | 1.04 |
| 38 | 10.95 | 0.0745 | 0.2211 | 0.4583 | 0.0018 | 0.714 |
| 39 | 11.19 | 0.1160 | 0.4788 | 1.1259 | 0.0021 | 0.331 |
| 40 | 11.35 | 0.0884 | 0.2549 | 0.5293 | 0.0007 | 0.623 |
| 41 | 11.75 | 0.0896 | 0.2368 | 0.4813 | 0.0021 | 0.666 |
| 42 | 11.80 | 0.0913 | 0.2663 | 0.5490 | 0.0018 | 0.594 |
| 43 | 12.17 | 0.0728 | 0.2080 | 0.4329 | 0.0015 | 0.760 |
| 44 | 12.55 | 0.0789 | 0.2204 | 0.4552 | 0.0024 | 0.714 |
| 45 | 12.58 | 0.0790 | 0.2077 | 0.4297 | 0.0011 | 0.762 |
| 46 | 13.26 | 0.0445 | 0.1270 | 0.2652 | 0.0023 | 1.23 |
| 47 | 13.28 | 0.0886 | 0.2197 | 0.4403 | 0.0032 | 0.714 |
| 48 | 13.69 | 0.0560 | 0.1466 | 0.3003 | 0.0023 | 1.07 |
| 49 | 13.99 | 0.0657 | 0.1832 | 0.3833 | 0.0025 | 0.857 |
| 50 | 14.02 | 0.0599 | 0.1673 | 0.3511 | 0.0023 | 0.939 |
| 51 | 14.34 | 0.0687 | 0.1786 | 0.3612 | 0.0016 | 0.883 |
| 52 | 15.10 | 0.0886 | 0.2113 | 0.4193 | 0.0005 | 0.752 |
| 53 | 15.74 | 0.1144 | 0.2678 | 0.5298 | 0.0000 | 0.594 |
| 54 | 16.64 | 0.0931 | 0.2205 | 0.4444 | 0.0094 | 0.692 |
| 55 | 17.23 | 0.1253 | 0.2930 | 0.5895 | 0.0050 | 0.534 |
| 56 | 18.04 | 0.1360 | 0.3015 | 0.5972 | 0.0051 | 0.519 |
| 57 | 19.54 | 0.1477 | 0.2971 | 0.5791 | 0.0314 | 0.485 |
| 58 | 19.63 | 0.1350 | 0.2718 | 0.5292 | 0.0166 | 0.552 |
| 59 | 20.33 | 0.1477 | 0.2877 | 0.5678 | 0.0143 | 0.527 |
| 60 | 20.52 | 0.1440 | 0.2619 | 0.4927 | 0.0197 | 0.565 |
| 61 | 22.00 | 0.1199 | 0.2428 | 0.4725 | 0.0389 | 0.565 |
| 62 | 22.74 | 0.1600 | 0.2813 | 0.5253 | 0.0165 | 0.535 |
| 63 | 22.90 | 0.2375 | 0.3554 | 0.6265 | 0.0655 | 0.378 |
| 64 | 23.15 | 0.1950 | 0.2996 | 0.5340 | 0.0110 | 0.512 |
| 65 | 23.89 | 0.0938 | 0.1814 | 0.3493 | 0.0248 | 0.772 |
| 66 | 24.01 | 0.1162 | 0.2093 | 0.3980 | 0.0065 | 0.738 |
| 67 | 24.10 | 0.1555 | 0.2776 | 0.5217 | 0.1026 | 0.419 |
| 68 | 24.42 | 0.1306 | 0.2359 | 0.4480 | 0.0089 | 0.650 |
| 69 | 29.47 | 0.0862 | 0.1669 | 0.3121 | 0.0135 | 0.883 |
| 70 | 29.48 | 0.0820 | 0.1622 | 0.3060 | 0.0299 | 0.828 |
| 71 | 30.21 | 0.1240 | 0.2136 | 0.3854 | 0.0284 | 0.658 |
| 72 | 30.47 | 0.1158 | 0.2196 | 0.4085 | 0.0265 | 0.647 |
| 73 | 30.82 | 0.0844 | 0.1461 | 0.2636 | 0.0054 | 1.05 |
| 74 | 30.90 | 0.1181 | 0.1876 | 0.3276 | 0.0182 | 0.773 |
| 75 | 31.62 | 0.0921 | 0.2010 | 0.3827 | 0.0043 | 0.775 |
| 76 | 31.67 | 0.0946 | 0.2617 | 0.5300 | 0.0035 | 0.600 |
| 77 | 31.94 | 0.0942 | 0.2203 | 0.4294 | 0.0009 | 0.719 |
| 78 | 31.98 | 0.1019 | 0.2165 | 0.4124 | 0.0143 | 0.690 |
| 79 | 33.50 | 0.1883 | 0.3053 | 0.5249 | 0.0080 | 0.508 |
| 80 | 33.53 | 0.1713 | 0.3064 | 0.5440 | 0.0099 | 0.503 |
| 81 | 34.37 | 0.1119 | 0.1804 | 0.3089 | 0.0789 | 0.614 |
| 82 | 34.51 | 0.1492 | 0.2476 | 0.4273 | 0.0385 | 0.556 |
| 83 | 34.98 | 0.0936 | 0.1530 | 0.2626 | 0.0259 | 0.890 |
| 84 | 35.42 | 0.1058 | 0.1737 | 0.2985 | 0.0185 | 0.828 |

Over the whole mesh at 300 K, with the branches numbered by frequency and the means weighted by heat capacity:

| Branch | Mean THz | Heat capacity (kJ/(m³ K)) | Mean speed (km/s) | Mean width (THz) | Particle conductivity (mW/(m K)) |
| --- | --- | --- | --- | --- | --- |
| 1 | 1.33 | 32.6 | 1.543 | 0.0171 | 580.9 |
| 2 | 1.51 | 32.6 | 1.469 | 0.0183 | 662.2 |
| 3 | 1.74 | 32.5 | 1.351 | 0.0225 | 375.7 |
| 4 | 1.90 | 32.6 | 1.232 | 0.0258 | 172.8 |
| 5 | 2.11 | 32.6 | 1.177 | 0.0285 | 129.6 |
| 6 | 2.30 | 32.5 | 1.166 | 0.0308 | 127.5 |
| 7 | 2.53 | 32.4 | 1.091 | 0.0357 | 93.5 |
| 8 | 2.74 | 32.4 | 0.970 | 0.0454 | 49.2 |
| 9 | 2.94 | 32.3 | 1.046 | 0.0505 | 50.4 |
| 10 | 3.08 | 32.2 | 0.937 | 0.0525 | 39.8 |
| 11 | 3.31 | 32.1 | 0.839 | 0.0588 | 27.5 |
| 12 | 3.50 | 32.0 | 0.870 | 0.0640 | 31.6 |
| 13 | 3.74 | 31.9 | 1.009 | 0.0739 | 31.0 |
| 14 | 3.92 | 31.8 | 0.930 | 0.0777 | 23.8 |
| 15 | 4.33 | 31.6 | 1.125 | 0.0995 | 28.6 |
| 16 | 4.59 | 31.4 | 0.990 | 0.1209 | 18.6 |
| 17 | 4.97 | 31.2 | 1.378 | 0.1191 | 32.1 |
| 18 | 5.21 | 31.0 | 1.116 | 0.1363 | 20.3 |
| 19 | 5.57 | 30.8 | 1.102 | 0.1395 | 17.6 |
| 20 | 5.77 | 30.6 | 1.084 | 0.1539 | 15.8 |
| 21 | 6.14 | 30.4 | 1.280 | 0.1365 | 24.5 |
| 22 | 6.42 | 30.1 | 0.889 | 0.1445 | 11.6 |
| 23 | 6.69 | 29.9 | 0.927 | 0.1398 | 16.0 |
| 24 | 6.88 | 29.8 | 1.126 | 0.1366 | 21.6 |
| 25 | 7.28 | 29.4 | 0.932 | 0.1622 | 10.4 |
| 26 | 7.49 | 29.2 | 0.991 | 0.1482 | 12.5 |
| 27 | 7.84 | 28.9 | 0.851 | 0.1480 | 10.6 |
| 28 | 8.06 | 28.7 | 0.835 | 0.1541 | 8.2 |
| 29 | 8.34 | 28.4 | 0.913 | 0.1452 | 9.9 |
| 30 | 8.57 | 28.2 | 0.870 | 0.1573 | 9.2 |
| 31 | 8.90 | 27.9 | 0.882 | 0.1788 | 11.1 |
| 32 | 9.18 | 27.6 | 0.738 | 0.1674 | 6.3 |
| 33 | 9.64 | 27.1 | 0.520 | 0.1728 | 2.7 |
| 34 | 9.95 | 26.7 | 0.760 | 0.1910 | 5.3 |
| 35 | 10.19 | 26.5 | 0.759 | 0.1984 | 5.4 |
| 36 | 10.45 | 26.2 | 0.811 | 0.1898 | 6.1 |
| 37 | 10.73 | 25.9 | 0.437 | 0.2064 | 1.8 |
| 38 | 10.89 | 25.7 | 0.541 | 0.2004 | 2.7 |
| 39 | 11.18 | 25.4 | 0.532 | 0.2367 | 2.0 |
| 40 | 11.44 | 25.1 | 0.669 | 0.2540 | 2.9 |
| 41 | 11.72 | 24.7 | 0.440 | 0.2641 | 1.2 |
| 42 | 11.89 | 24.5 | 0.666 | 0.2485 | 2.8 |
| 43 | 12.22 | 24.1 | 0.512 | 0.2119 | 1.9 |
| 44 | 12.42 | 23.9 | 0.541 | 0.1946 | 2.4 |
| 45 | 12.62 | 23.7 | 0.592 | 0.1911 | 2.8 |
| 46 | 12.83 | 23.4 | 0.783 | 0.1846 | 4.9 |
| 47 | 13.21 | 23.0 | 0.743 | 0.1784 | 4.6 |
| 48 | 13.45 | 22.7 | 0.710 | 0.2121 | 3.6 |
| 49 | 13.88 | 22.1 | 0.421 | 0.1791 | 1.4 |
| 50 | 13.98 | 22.0 | 0.523 | 0.1853 | 2.1 |
| 51 | 14.41 | 21.5 | 0.922 | 0.2452 | 5.2 |
| 52 | 15.01 | 20.8 | 1.694 | 0.2334 | 16.5 |
| 53 | 16.24 | 19.3 | 0.641 | 0.2596 | 2.2 |
| 54 | 16.57 | 18.9 | 0.316 | 0.2737 | 0.4 |
| 55 | 17.42 | 17.9 | 0.815 | 0.2747 | 3.0 |
| 56 | 17.94 | 17.3 | 0.991 | 0.2823 | 3.9 |
| 57 | 19.71 | 15.2 | 0.585 | 0.2777 | 1.4 |
| 58 | 20.02 | 14.9 | 0.765 | 0.2758 | 2.1 |
| 59 | 20.58 | 14.3 | 0.860 | 0.2837 | 3.1 |
| 60 | 20.89 | 14.0 | 0.808 | 0.2706 | 2.2 |
| 61 | 21.91 | 12.9 | 0.429 | 0.2769 | 0.7 |
| 62 | 22.29 | 12.5 | 0.927 | 0.2870 | 2.6 |
| 63 | 22.85 | 12.0 | 0.303 | 0.4226 | 0.2 |
| 64 | 22.98 | 11.8 | 0.569 | 0.4875 | 0.7 |
| 65 | 23.85 | 11.0 | 0.422 | 0.2397 | 0.5 |
| 66 | 24.10 | 10.8 | 0.256 | 0.3089 | 0.2 |
| 67 | 24.56 | 10.4 | 0.700 | 0.2772 | 1.6 |
| 68 | 24.77 | 10.2 | 0.426 | 0.2767 | 0.5 |
| 69 | 29.72 | 6.5 | 0.448 | 0.2083 | 0.4 |
| 70 | 29.81 | 6.5 | 0.509 | 0.2576 | 0.7 |
| 71 | 30.29 | 6.2 | 0.435 | 0.2253 | 0.3 |
| 72 | 30.53 | 6.0 | 0.424 | 0.2481 | 0.4 |
| 73 | 31.05 | 5.7 | 0.471 | 0.2384 | 0.5 |
| 74 | 31.32 | 5.6 | 0.597 | 0.2607 | 0.8 |
| 75 | 31.75 | 5.3 | 0.188 | 0.3345 | 0.1 |
| 76 | 31.81 | 5.3 | 0.159 | 0.3331 | 0.0 |
| 77 | 32.22 | 5.1 | 0.631 | 0.2710 | 0.5 |
| 78 | 32.69 | 4.9 | 0.876 | 0.3014 | 1.4 |
| 79 | 33.61 | 4.4 | 0.481 | 0.3695 | 0.2 |
| 80 | 33.82 | 4.3 | 0.699 | 0.3421 | 0.6 |
| 81 | 34.39 | 4.1 | 0.372 | 0.3051 | 0.1 |
| 82 | 34.64 | 4.0 | 0.758 | 0.2689 | 1.0 |
| 83 | 35.14 | 3.8 | 0.560 | 0.2157 | 0.6 |
| 84 | 35.62 | 3.6 | 1.688 | 0.2432 | 3.4 |

The heat capacity comes to 1.78 MJ/(m³ K), and the last column to 2.80 W/(m K). The mean mode moves at 0.87 km/s and has a width of 0.16 THz, against a mean spacing between branches of 37.00/84 = 0.44 THz. Weighted by the particle conductivity, the median speed is 2.37 km/s, the median lifetime 11 ps and the median mean free path 24 nm.

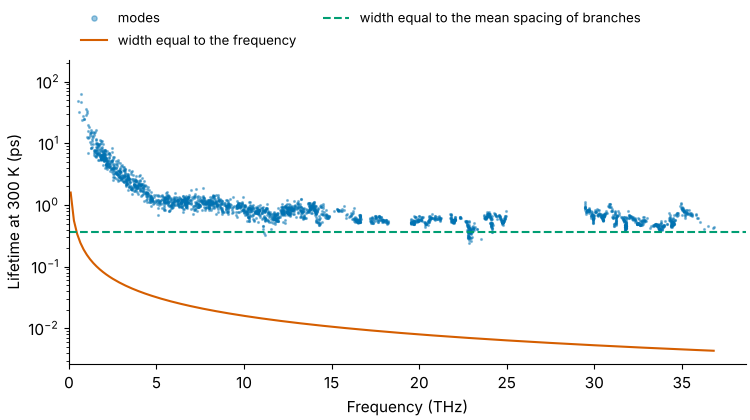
The lifetimes at 300 K of 2,500 modes of S736, picked at random from the mesh's distinct wave vectors. Modes below the dashed line overlap their neighbours, as do some above it where branches crowd. Below the solid line a mode would hardly oscillate, and none of those drawn lies there.

#### The conductivity

Conductivities are in W/(m K). x, y and z are the Cartesian axes in which the conventional cell's unit vectors are a = (1.000, 0.000, 0.000), b = (0.000, 1.000, 0.000), c = (−0.360, 0.000, 0.933).

| T (K) | xx | yy | zz | yz | xz | xy | Mean as particles | Mean between branches | Mean in total | Width ÷ frequency, capped at 100%, mean by heat capacity |
| --- | --- | --- | --- | --- | --- | --- | --- | --- | --- | --- |
| 50 | 29.591 | 26.414 | 16.982 | 0.000 | −2.478 | 0.000 | 24.315 | 0.014 | 24.329 | 0.2% |
| 100 | 11.756 | 10.703 | 6.544 | 0.000 | −0.978 | 0.000 | 9.581 | 0.087 | 9.668 | 0.5% |
| 150 | 7.397 | 6.794 | 4.081 | 0.000 | −0.590 | 0.000 | 5.913 | 0.178 | 6.090 | 0.8% |
| 200 | 5.518 | 5.091 | 3.044 | 0.000 | −0.422 | 0.000 | 4.290 | 0.261 | 4.551 | 1.2% |
| 300 | 3.850 | 3.570 | 2.154 | 0.000 | −0.272 | 0.000 | 2.795 | 0.396 | 3.191 | 1.7% |
| 400 | 3.100 | 2.881 | 1.777 | 0.000 | −0.202 | 0.000 | 2.087 | 0.498 | 2.586 | 2.2% |
| 500 | 2.680 | 2.492 | 1.577 | 0.000 | −0.162 | 0.000 | 1.671 | 0.578 | 2.250 | 2.8% |
| 600 | 2.413 | 2.242 | 1.458 | 0.000 | −0.135 | 0.000 | 1.395 | 0.642 | 2.037 | 3.3% |
| 750 | 2.157 | 2.001 | 1.351 | 0.000 | −0.109 | 0.000 | 1.119 | 0.717 | 1.836 | 4.0% |
| 900 | 1.994 | 1.845 | 1.290 | 0.000 | −0.092 | 0.000 | 0.935 | 0.775 | 1.710 | 4.8% |

At 300 K the principal values are 2.11, 3.57 and 3.89, and the terms between branches give 12% of the mean. From 300 to 600 K the mean goes as T to the power −0.65, where particles with a classical heat capacity would give −1. The value at 50 K hangs on few modes, and is the least sure.

With the heat capacity C, the mean conductivity gives the diffusivity κ/C, which sets how fast a change of temperature spreads, and the effusivity √(κC), which sets how much heat a surface takes up.

| T (K) | κ (W/(m K)) | C (MJ/(m³ K)) | Diffusivity (mm²/s) | Effusivity (W √s/(m² K)) |
| --- | --- | --- | --- | --- |
| 100 | 9.67 | 0.746 | 13.0 | 2690 |
| 300 | 3.19 | 1.78 | 1.80 | 2380 |
| 600 | 2.04 | 2.37 | 0.860 | 2200 |

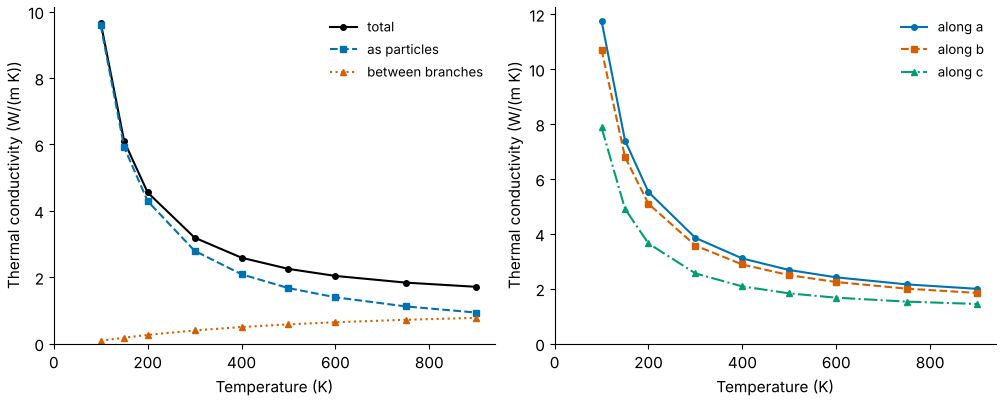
The lattice's thermal conductivity of S736, from the first run (on a mesh, with Lorentzian lines), as the mean over directions with its two parts (left), and in total along the conventional cell's axes (right).

#### Which phonons carry it

| Frequency (THz) | Particle conductivity at 300 K (mW/(m K)) |
| --- | --- |
| 0.00 to 1.85 | 1731.8 |
| 1.85 to 3.71 | 617.6 |
| 3.71 to 5.56 | 156.5 |
| 5.56 to 7.41 | 107.5 |
| 7.41 to 9.27 | 66.1 |
| 9.27 to 11.12 | 25.5 |
| 11.12 to 12.97 | 19.6 |
| 12.97 to 14.83 | 25.2 |
| 14.83 to 16.68 | 11.7 |
| 16.68 to 18.53 | 6.9 |
| 18.53 to 20.39 | 3.5 |
| 20.39 to 22.24 | 6.5 |
| 22.24 to 24.09 | 3.6 |
| 24.09 to 25.95 | 2.1 |
| 25.95 to 27.80 | 0.0 |
| 27.80 to 29.65 | 0.3 |
| 29.65 to 31.51 | 2.6 |
| 31.51 to 33.36 | 2.1 |
| 33.36 to 35.21 | 2.2 |
| 35.21 to 37.07 | 3.8 |

| Mean free path up to (nm) | Share of the particle conductivity |
| --- | --- |
| 0.48 | 0.8% |
| 0.96 | 3.7% |
| 1.9 | 9.8% |
| 3.9 | 18.3% |
| 7.7 | 27.9% |
| 15 | 41.2% |
| 31 | 55.1% |
| 62 | 66.9% |
| 124 | 84.0% |

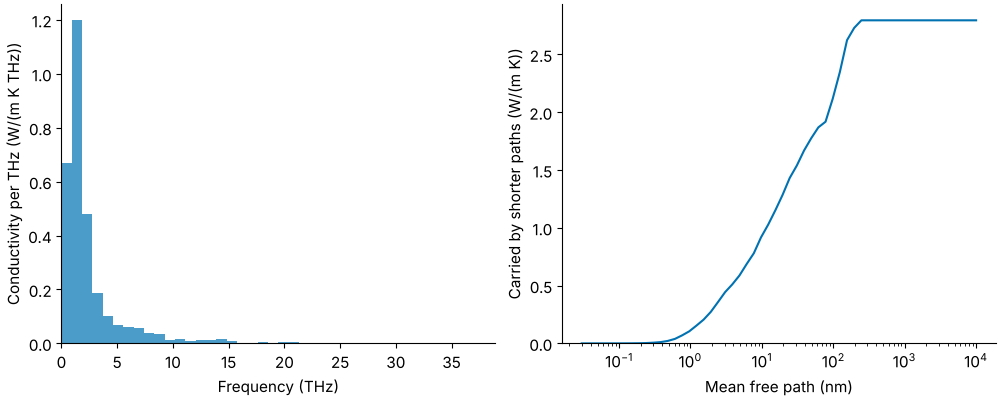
Which phonons of S736 carry the particle part of the conductivity at 300 K, by frequency (left) and accumulated over mean free path (right). Half of it comes from under 1.5 THz, and half from paths shorter than 24 nm.

Walls a distance L apart add a rate of about v/L to each mode. This is the mean conductivity with them, taking the terms between branches as unchanged, beside that of an isotopically pure crystal.

| T (K) | Large crystal | L = 10 nm | L = 30 nm | L = 100 nm | L = 1,000 nm | No isotopes |
| --- | --- | --- | --- | --- | --- | --- |
| 100 | 9.67 | 1.49 | 2.75 | 4.62 | 8.15 | 9.90 |
| 300 | 3.19 | 1.44 | 1.93 | 2.46 | 3.06 | 3.21 |
| 600 | 2.04 | 1.35 | 1.59 | 1.82 | 2.01 | 2.04 |

#### Convergence

At 300 K, as means over directions in W/(m K):

| Run | Wave vectors | Range of the constants (Å) | As particles | Between branches | Total |
| --- | --- | --- | --- | --- | --- |
| Main | 216 | 5.36 | 2.795 | 0.396 | 3.191 |
| Coarser mesh | 84 | 5.36 | 2.422 | 0.405 | 2.827 |
| Coarser mesh and shorter range | 84 | 4.40 | 2.253 | 0.406 | 2.659 |

The runs' differences give an error bar on the mean at 300 K. Where the finer mesh gives more, what a mesh misses is taken to go as its spacing.

| Source | Arithmetic | Change (W/(m K)) |
| --- | --- | --- |
| Mesh, carried on to an endless one | (3.191 − 2.827)/(∛(216/84) − 1) | 0.984 |
| Range of the constants | 2.659 − 2.827 | −0.168 |

The root of the sum of their squares is 0.998 W/(m K).

A finite mesh misses the longest sound waves, and relaxation times treat collisions that keep the crystal momentum as if they resisted the flow. Both tend to make the value too low, and leaving out four-phonon scattering and defects makes it too high.

### The polymorph's values

At 300 K the mean is 3.2 ± 1.0 W/(m K). That bar is the mean's alone, and covers the mesh and the range of the third-order constants, but those constants weren't tested against DFT for S736. It doesn't cover the harmonic supercell's size, four-phonon scattering, the shift of frequencies with temperature or defects, which may matter more.

At 300 K S736 conducts 3.85, 3.57 and 2.56 W/(m K) along its conventional axes a, b and c. Half of its particle part comes from mean free paths under 24 nm, and grains of 30 nm would bring the mean down to 1.93 W/(m K).

A screw axis or glide plane pairs bands on the zone's faces. Where the mesh has points there, their heat can be counted as coherence, so that share may be too high and the particle part too low. The total is hardly affected, but the figures for grains and free paths rest on the particle part. In S736 a coarser mesh changes the value at 300 K by −11%, so it isn't converged to better than that. With the force constants interpolated between the supercell's own wave vectors, S736 has imaginary modes down to 0.15i THz, which are left out of any sum that meets them. At q = (1/15, 1/30, −1/10) in the conventional cell's reciprocal axes, interpolation gives 0.15i THz, and a supercell that holds that wave vector gives 0.34 THz. So that mode is an artefact of the interpolation. No separate long-range electric term is added to the phonons, so the splitting of longitudinal from transverse optical modes is missing at Γ and rough near it. The values are for a perfect crystal, and assume that the phase survives at each temperature.



## Powder patterns and thermal motion of polymorph S736

DFT here is VASP in r²SCAN+rVV10.

The phonons here are calculated in the learned interatomic potential that was used for the structure search.

A powder pattern is how a laboratory would recognise the phase. The lines' places follow from the cell by Bragg's law, λ = 2d sin θ, and their strengths from the structure factor F = Σ f·exp(−2π² g·U·g)·exp(2πi g·r), summed over the atoms. Here g is the reciprocal vector of length 1/d, r an atom's place, U its tensor of mean square displacements, and f its scattering strength. For X-rays f starts at the atomic number and falls with sin θ/λ, and for neutrons it's a fixed length, which doesn't grow with the atomic number. Both come from standard tables for neutral, natural atoms. The wavelength is set to λ = 1.5406 Å (copper Kα₁) throughout.

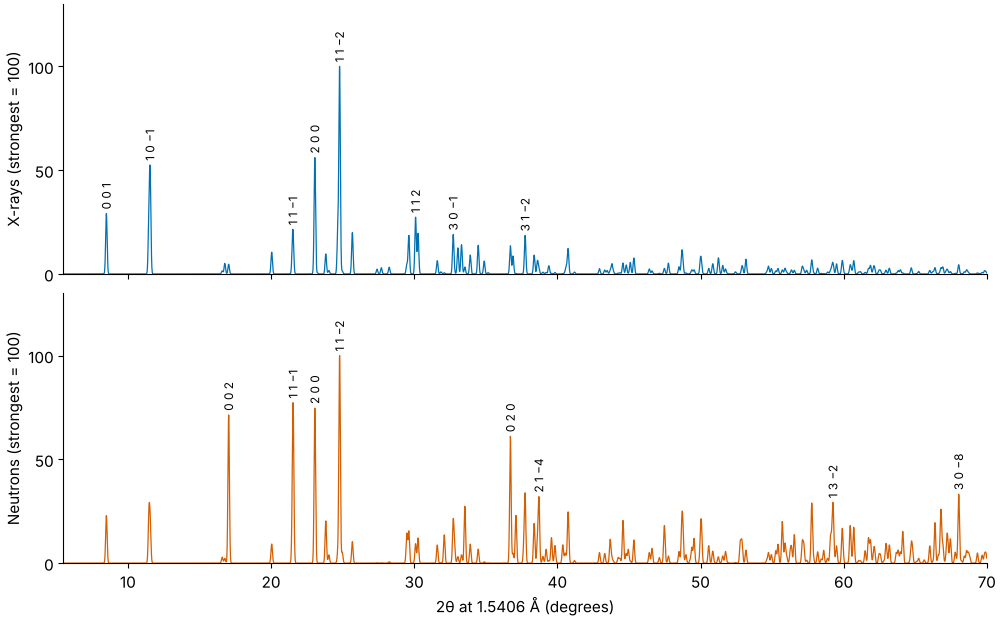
The calculated powder pattern of S736, for X-rays (top) and neutrons (bottom). Lines are given a full width of 0.12°, and some strong peaks are labelled, in the conventional cell of S736, by the reflection that adds the most at their top.

### Polymorph S736

DFT's static cell, in P2_1, has a = 8.230, b = 4.869 and c = 11.102 Å, with α = 90.0°, β = 110.7° and γ = 90.0°. The thermal strain comes from the learned potential's phonons in twelve strained cells. To first order it is the elastic compliance times Σ E·γ/V, where E is a mode's energy with its zero-point part, γ its Grüneisen tensor and V the volume. At 300 K that gives 0.41%, 0.45% and 0.41% along a, b and c. The cell then has a = 8.263, b = 4.891 and c = 11.148 Å, with α = 90.0°, β = 111.1° and γ = 90.0°, which is 1.0% larger in volume. The fractional coordinates are left as DFT's.

#### Thermal motion

An atom of mass m has U = Σ E·e·e*/(m·ω²), averaged over the mesh's wave vectors and summed over the branches, where E is a mode's energy with its zero-point part and e the atom's part of its eigenvector. These come from the learned potential's harmonic phonons, on a mesh of 12×8×6. A finite mesh misses a little of the longest waves' motion. At 300 K the distinct sites have the following, in Å², with B = 8π²U for the mean.

| Element and Wyckoff letter | x | y | z | Least U | Middle | Greatest | Mean U | B |
| --- | --- | --- | --- | --- | --- | --- | --- | --- |
| O a | 0.4178 | 0.4263 | 0.8983 | 0.0072 | 0.0098 | 0.0173 | 0.0115 | 0.90 |
| O a | 0.6427 | 0.8982 | 0.8672 | 0.0076 | 0.0218 | 0.0244 | 0.0179 | 1.42 |
| O a | 0.1785 | 0.9218 | 0.4560 | 0.0074 | 0.0166 | 0.0193 | 0.0144 | 1.14 |
| O a | 0.7448 | 0.3039 | 0.7532 | 0.0068 | 0.0099 | 0.0189 | 0.0119 | 0.94 |
| O a | 0.2804 | 0.3397 | 0.6186 | 0.0076 | 0.0094 | 0.0277 | 0.0149 | 1.18 |
| O a | 0.2467 | 0.8573 | 0.7069 | 0.0072 | 0.0098 | 0.0167 | 0.0112 | 0.89 |
| O a | 0.8305 | 0.8056 | 0.7155 | 0.0069 | 0.0113 | 0.0265 | 0.0149 | 1.18 |
| O a | 0.5031 | 0.9505 | 0.6149 | 0.0100 | 0.0124 | 0.0201 | 0.0142 | 1.12 |
| O a | 0.0669 | 0.4163 | 0.7738 | 0.0069 | 0.0101 | 0.0181 | 0.0117 | 0.92 |
| Si a | 0.1355 | 0.9861 | 0.3051 | 0.0064 | 0.0067 | 0.0086 | 0.0073 | 0.57 |
| Si a | 0.6967 | 0.5140 | 0.4021 | 0.0065 | 0.0077 | 0.0100 | 0.0081 | 0.64 |
| Si a | 0.6798 | 0.9845 | 0.7411 | 0.0063 | 0.0082 | 0.0112 | 0.0085 | 0.67 |
| Ge a | 0.2590 | 0.5113 | 0.7503 | 0.0063 | 0.0076 | 0.0080 | 0.0073 | 0.58 |
| Sn a | 0.6796 | 0.5921 | 0.9983 | 0.0083 | 0.0109 | 0.0112 | 0.0101 | 0.80 |

| T (K) | Mean U of O | Mean U of Si | Mean U of Ge | Mean U of Sn |
| --- | --- | --- | --- | --- |
| 0 | 0.0038 | 0.0019 | 0.0014 | 0.0016 |
| 100 | 0.0059 | 0.0034 | 0.0028 | 0.0037 |
| 200 | 0.0096 | 0.0056 | 0.0050 | 0.0068 |
| 300 | 0.0136 | 0.0080 | 0.0073 | 0.0101 |
| 400 | 0.0177 | 0.0104 | 0.0096 | 0.0134 |
| 600 | 0.0261 | 0.0153 | 0.0143 | 0.0201 |
| 900 | 0.0389 | 0.0228 | 0.0214 | 0.0300 |

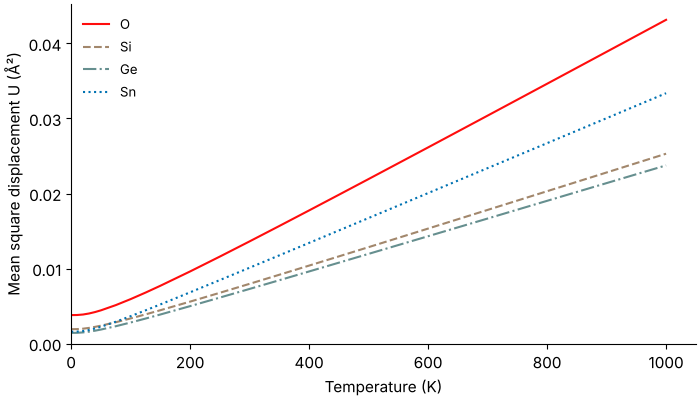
The harmonic mean square displacement along one direction in S736, averaged over directions and over each element's atoms. What remains at 0 K is zero-point motion.

#### The strongest X-ray line, worked through

For 1 1 −2, d = 3.5889 Å, so 2θ = 24.79° and sin θ/λ = 0.1393 per Å. Each element's sum is over its atoms in the calculated cell of 28, and holds their phases and thermal factors.

| Element | f (electrons) | Sum, real part | Imaginary part |
| --- | --- | --- | --- |
| O | 6.65 | 0.925 | −2.476 |
| Si | 11.04 | −0.047 | −2.782 |
| Ge | 27.93 | 0.140 | −1.970 |
| Sn | 43.96 | 0.981 | −1.503 |

Adding f times each sum gives |F| = 176.3 electrons. The line's strength is |F|² times the number of equivalent reflections, 4, times the Lorentz and polarisation factor (1 + cos²2θ)/(sin²θ·cos θ) = 40.5. Neutrons have the same form without the factor 1 + cos²2θ.

#### Lines

From 2θ = 3.1° to 70°, 189 distinct reflections reach 1% of the strongest for X-rays or for neutrons. These are the 150 strongest. Reflections that overlap are listed apart.

| h k l | d (Å) | 2θ (°) | Equivalents | X-ray F (electrons) | X-ray strength (strongest = 100) | Neutron F (fm) | Neutron strength (strongest = 100) |
| --- | --- | --- | --- | --- | --- | --- | --- |
| 0 0 1 | 10.3990 | 8.50 | 2 | 45.3 | 29.4 | 12.5 | 22.9 |
| 1 0 0 | 7.7082 | 11.47 | 2 | 60.3 | 28.5 | 17.0 | 23.4 |
| 1 0 −1 | 7.6502 | 11.56 | 2 | 75.9 | 44.4 | 15.0 | 18.0 |
| 1 0 1 | 5.3400 | 16.59 | 2 | 20.0 | 1.5 | 8.6 | 2.9 |
| 1 0 −2 | 5.2824 | 16.77 | 2 | 37.6 | 5.1 | 7.7 | 2.3 |
| 0 0 2 | 5.1995 | 17.04 | 2 | 36.8 | 4.7 | 43.9 | 71.5 |
| 0 1 1 | 4.4260 | 20.05 | 4 | 46.0 | 10.6 | 13.1 | 9.2 |
| 2 0 −1 | 4.1315 | 21.49 | 2 | 2.6 | 0.0 | 20.8 | 10.2 |
| 1 1 0 | 4.1299 | 21.50 | 4 | 52.6 | 12.0 | 12.0 | 6.8 |
| 1 1 −1 | 4.1209 | 21.55 | 4 | 53.1 | 12.1 | 37.7 | 66.6 |
| 2 0 0 | 3.8541 | 23.06 | 2 | 173.9 | 56.6 | 60.3 | 74.8 |
| 1 0 2 | 3.7319 | 23.82 | 2 | 74.5 | 9.7 | 32.5 | 20.4 |
| 1 0 −3 | 3.6991 | 24.04 | 2 | 31.3 | 1.7 | 14.5 | 4.0 |
| 1 1 1 | 3.6068 | 24.66 | 4 | 78.2 | 19.9 | 11.3 | 4.6 |
| 1 1 −2 | 3.5889 | 24.79 | 4 | 176.3 | 100.0 | 52.9 | 100.0 |
| 0 1 2 | 3.5626 | 24.97 | 4 | 20.6 | 1.3 | 12.1 | 5.2 |
| 0 0 3 | 3.4663 | 25.68 | 2 | 116.0 | 20.1 | 24.9 | 10.4 |
| 2 0 −3 | 3.2175 | 27.70 | 2 | 48.6 | 3.0 | 3.0 | 0.1 |
| 2 1 −1 | 3.1562 | 28.25 | 4 | 36.5 | 3.2 | 5.0 | 0.7 |
| 2 1 0 | 3.0272 | 29.48 | 4 | 44.7 | 4.5 | 23.5 | 14.2 |
| 2 1 −2 | 3.0131 | 29.62 | 4 | 92.0 | 18.7 | 24.5 | 15.3 |
| 1 1 2 | 2.9669 | 30.10 | 4 | 113.7 | 27.6 | 19.5 | 9.4 |
| 1 1 −3 | 2.9503 | 30.27 | 4 | 96.7 | 19.7 | 22.2 | 12.1 |
| 0 1 3 | 2.8281 | 31.61 | 4 | 58.0 | 6.5 | 19.7 | 8.7 |
| 1 0 −4 | 2.7862 | 32.10 | 2 | 25.0 | 0.6 | 35.3 | 13.7 |
| 3 0 −1 | 2.7344 | 32.72 | 2 | 146.5 | 19.1 | 43.7 | 20.2 |
| 3 0 −2 | 2.7266 | 32.82 | 2 | 23.0 | 0.5 | 26.5 | 7.4 |
| 2 1 1 | 2.7081 | 33.05 | 4 | 85.4 | 12.7 | 12.3 | 3.1 |
| 2 1 −3 | 2.6880 | 33.31 | 4 | 91.2 | 14.2 | 14.0 | 4.0 |
| 2 0 2 | 2.6700 | 33.54 | 2 | 63.1 | 3.4 | 52.2 | 27.5 |
| 2 0 −4 | 2.6412 | 33.91 | 2 | 105.6 | 9.2 | 30.5 | 9.2 |
| 0 0 4 | 2.5998 | 34.47 | 2 | 132.4 | 13.9 | 26.5 | 6.8 |
| 3 0 0 | 2.5694 | 34.89 | 2 | 89.9 | 6.3 | 8.3 | 0.6 |
| 0 2 0 | 2.4456 | 36.72 | 2 | 140.6 | 13.7 | 84.6 | 61.2 |
| 1 1 3 | 2.4338 | 36.90 | 4 | 79.9 | 8.7 | 16.6 | 4.7 |
| 1 1 −4 | 2.4209 | 37.11 | 4 | 12.2 | 0.2 | 37.1 | 23.0 |
| 3 1 −1 | 2.3867 | 37.66 | 4 | 9.0 | 0.1 | 20.5 | 6.9 |
| 3 1 −2 | 2.3815 | 37.74 | 4 | 91.0 | 10.8 | 39.8 | 25.7 |
| 0 2 1 | 2.3806 | 37.76 | 4 | 78.8 | 8.1 | 20.5 | 6.8 |
| 2 1 2 | 2.3436 | 38.38 | 4 | 85.4 | 9.1 | 34.9 | 19.2 |
| 1 2 0 | 2.3311 | 38.59 | 4 | 38.7 | 1.9 | 15.7 | 3.8 |
| 1 2 −1 | 2.3294 | 38.62 | 4 | 61.2 | 4.6 | 21.0 | 6.9 |
| 2 1 −4 | 2.3240 | 38.71 | 4 | 43.6 | 2.3 | 44.3 | 30.4 |
| 3 0 1 | 2.3082 | 38.99 | 2 | 37.6 | 0.9 | 20.6 | 3.2 |
| 0 1 4 | 2.2956 | 39.21 | 4 | 24.7 | 0.7 | 20.9 | 6.7 |
| 3 0 −4 | 2.2849 | 39.40 | 2 | 82.3 | 4.0 | 13.1 | 1.3 |
| 3 1 0 | 2.2747 | 39.59 | 4 | 16.5 | 0.3 | 28.7 | 12.3 |
| 3 1 −3 | 2.2612 | 39.83 | 4 | 24.8 | 0.7 | 24.0 | 8.5 |
| 1 0 4 | 2.2319 | 40.38 | 2 | 17.4 | 0.2 | 35.0 | 8.8 |
| 1 2 1 | 2.2235 | 40.54 | 4 | 27.6 | 0.8 | 17.4 | 4.3 |
| 0 2 2 | 2.2130 | 40.74 | 4 | 90.4 | 9.0 | 33.0 | 15.5 |
| 2 0 3 | 2.2114 | 40.77 | 2 | 83.1 | 3.8 | 38.3 | 10.4 |
| 2 2 −1 | 2.1045 | 42.94 | 4 | 51.3 | 2.6 | 19.9 | 5.1 |
| 3 1 1 | 2.0874 | 43.31 | 4 | 44.5 | 1.9 | 19.1 | 4.7 |
| 3 1 −4 | 2.0702 | 43.69 | 4 | 40.6 | 1.6 | 30.0 | 11.3 |
| 2 2 0 | 2.0649 | 43.81 | 4 | 70.6 | 4.7 | 12.3 | 1.9 |
| 3 0 2 | 2.0311 | 44.58 | 2 | 91.4 | 3.8 | 33.2 | 6.7 |
| 4 0 −1 | 2.0304 | 44.59 | 2 | 52.5 | 1.2 | 44.3 | 11.9 |
| 4 0 −3 | 2.0219 | 44.79 | 2 | 12.2 | 0.1 | 21.3 | 2.7 |
| 1 1 −5 | 2.0209 | 44.81 | 4 | 69.7 | 4.3 | 12.9 | 2.0 |
| 2 1 3 | 2.0150 | 44.95 | 4 | 14.3 | 0.2 | 23.5 | 6.6 |
| 3 0 −5 | 2.0089 | 45.09 | 2 | 113.3 | 5.6 | 12.8 | 1.0 |
| 2 1 −5 | 1.9984 | 45.34 | 4 | 60.5 | 3.2 | 29.4 | 10.1 |
| 0 2 3 | 1.9983 | 45.35 | 4 | 72.9 | 4.6 | 9.6 | 1.1 |
| 2 2 1 | 1.9546 | 46.42 | 4 | 54.7 | 2.5 | 21.3 | 5.1 |
| 2 2 −3 | 1.9470 | 46.61 | 4 | 42.8 | 1.5 | 25.2 | 7.1 |
| 4 0 0 | 1.9271 | 47.12 | 2 | 27.8 | 0.3 | 22.2 | 2.7 |
| 0 1 5 | 1.9140 | 47.46 | 4 | 48.8 | 1.9 | 34.2 | 12.7 |
| 4 0 −4 | 1.9126 | 47.50 | 2 | 50.3 | 1.0 | 34.7 | 6.5 |
| 4 1 −2 | 1.9030 | 47.76 | 4 | 82.7 | 5.3 | 17.9 | 3.5 |
| 3 1 2 | 1.8758 | 48.49 | 4 | 51.5 | 2.0 | 17.5 | 3.2 |
| 4 1 −3 | 1.8685 | 48.69 | 4 | 113.7 | 9.5 | 39.4 | 16.2 |
| 2 0 4 | 1.8660 | 48.76 | 2 | 116.2 | 4.9 | 55.5 | 16.0 |
| 3 1 −5 | 1.8583 | 48.98 | 4 | 26.1 | 0.5 | 20.0 | 4.1 |
| 1 2 3 | 1.8436 | 49.40 | 4 | 52.7 | 2.0 | 27.1 | 7.4 |
| 1 0 −6 | 1.8387 | 49.53 | 2 | 47.6 | 0.8 | 29.2 | 4.3 |
| 1 2 −4 | 1.8380 | 49.56 | 4 | 41.7 | 1.2 | 27.9 | 7.8 |
| 3 2 −1 | 1.8229 | 49.99 | 4 | 95.4 | 6.3 | 31.0 | 9.6 |
| 3 2 −2 | 1.8205 | 50.06 | 4 | 79.5 | 4.4 | 40.9 | 16.6 |
| 2 2 2 | 1.8034 | 50.57 | 4 | 63.7 | 2.7 | 29.4 | 8.4 |
| 2 2 −4 | 1.7945 | 50.84 | 4 | 73.3 | 3.6 | 20.8 | 4.2 |
| 0 2 4 | 1.7813 | 51.24 | 4 | 89.8 | 5.3 | 15.4 | 2.3 |
| 3 2 0 | 1.7714 | 51.55 | 4 | 80.1 | 4.1 | 19.3 | 3.5 |
| 3 2 −3 | 1.7651 | 51.75 | 4 | 60.7 | 2.4 | 23.4 | 5.1 |
| 0 0 6 | 1.7332 | 52.78 | 2 | 20.6 | 0.1 | 46.0 | 9.6 |
| 2 1 −6 | 1.7300 | 52.88 | 4 | 55.7 | 1.9 | 31.9 | 9.2 |
| 1 1 5 | 1.7283 | 52.93 | 4 | 67.3 | 2.8 | 15.7 | 2.2 |
| 1 1 −6 | 1.7211 | 53.17 | 4 | 108.9 | 7.1 | 26.5 | 6.3 |
| 4 1 1 | 1.6753 | 54.75 | 4 | 81.4 | 3.7 | 24.2 | 5.0 |
| 3 2 −4 | 1.6696 | 54.95 | 4 | 68.8 | 2.6 | 21.9 | 4.1 |
| 4 1 −5 | 1.6610 | 55.26 | 4 | 51.5 | 1.5 | 26.6 | 6.0 |
| 3 1 −6 | 1.6567 | 55.41 | 4 | 69.9 | 2.7 | 32.8 | 9.1 |
| 1 2 4 | 1.6486 | 55.71 | 4 | 59.4 | 1.9 | 48.1 | 19.3 |
| 1 2 −5 | 1.6434 | 55.90 | 4 | 71.0 | 2.7 | 33.5 | 9.3 |
| 2 2 3 | 1.6402 | 56.02 | 4 | 38.1 | 0.8 | 19.9 | 3.3 |
| 0 1 6 | 1.6336 | 56.27 | 4 | 17.6 | 0.2 | 25.2 | 5.2 |
| 2 2 −5 | 1.6313 | 56.36 | 4 | 60.7 | 1.9 | 29.3 | 7.0 |
| 4 0 2 | 1.6261 | 56.55 | 2 | 81.8 | 1.8 | 58.1 | 13.8 |
| 5 0 −1 | 1.6115 | 57.11 | 2 | 110.8 | 3.1 | 47.4 | 9.0 |
| 4 0 −6 | 1.6087 | 57.22 | 2 | 79.5 | 1.6 | 45.9 | 8.4 |
| 1 3 −1 | 1.5946 | 57.77 | 4 | 96.7 | 4.7 | 58.1 | 26.6 |
| 2 0 −7 | 1.5920 | 57.88 | 2 | 57.3 | 0.8 | 27.7 | 3.0 |
| 0 2 5 | 1.5843 | 58.18 | 4 | 75.9 | 2.8 | 26.5 | 5.5 |
| 1 0 6 | 1.5739 | 58.60 | 2 | 26.1 | 0.2 | 40.0 | 6.2 |
| 5 1 −2 | 1.5624 | 59.08 | 4 | 16.1 | 0.1 | 29.1 | 6.5 |
| 4 2 −1 | 1.5622 | 59.09 | 4 | 11.1 | 0.1 | 26.4 | 5.3 |
| 5 1 −3 | 1.5600 | 59.18 | 4 | 70.4 | 2.3 | 34.9 | 9.2 |
| 4 2 −3 | 1.5583 | 59.25 | 4 | 37.4 | 0.7 | 32.8 | 8.1 |
| 1 3 −2 | 1.5579 | 59.27 | 4 | 83.8 | 3.3 | 48.8 | 18.1 |
| 3 2 −5 | 1.5523 | 59.50 | 4 | 101.6 | 4.8 | 33.1 | 8.3 |
| 4 1 2 | 1.5430 | 59.90 | 4 | 108.5 | 5.4 | 44.8 | 15.0 |
| 5 0 0 | 1.5416 | 59.96 | 2 | 93.7 | 2.0 | 30.0 | 3.3 |
| 5 0 −5 | 1.5300 | 60.46 | 2 | 122.9 | 3.4 | 65.0 | 15.5 |
| 2 1 5 | 1.5246 | 60.70 | 4 | 109.2 | 5.3 | 43.2 | 13.6 |
| 5 1 −4 | 1.5238 | 60.73 | 4 | 56.6 | 1.4 | 25.0 | 4.6 |
| 4 2 −4 | 1.5066 | 61.50 | 4 | 42.3 | 0.8 | 29.0 | 6.0 |
| 2 3 0 | 1.5016 | 61.73 | 4 | 75.9 | 2.5 | 40.0 | 11.4 |
| 1 1 6 | 1.4983 | 61.88 | 4 | 95.9 | 3.9 | 37.8 | 10.1 |
| 1 1 −7 | 1.4927 | 62.14 | 4 | 69.6 | 2.1 | 24.4 | 4.2 |
| 0 0 7 | 1.4856 | 62.47 | 2 | 87.5 | 1.6 | 33.0 | 3.8 |
| 2 2 4 | 1.4835 | 62.56 | 4 | 62.6 | 1.6 | 22.8 | 3.6 |
| 0 3 3 | 1.4753 | 62.95 | 4 | 55.4 | 1.3 | 33.1 | 7.6 |
| 5 1 0 | 1.4703 | 63.19 | 4 | 81.7 | 2.7 | 33.2 | 7.6 |
| 5 1 −5 | 1.4603 | 63.67 | 4 | 31.5 | 0.4 | 27.1 | 5.0 |
| 2 3 1 | 1.4575 | 63.81 | 4 | 61.7 | 1.5 | 25.5 | 4.4 |
| 2 3 −3 | 1.4543 | 63.97 | 4 | 71.1 | 2.0 | 28.0 | 5.3 |
| 5 0 1 | 1.4510 | 64.13 | 2 | 50.1 | 0.5 | 67.3 | 15.3 |
| 3 2 3 | 1.4392 | 64.72 | 4 | 87.6 | 3.0 | 35.5 | 8.4 |
| 5 0 −6 | 1.4375 | 64.80 | 2 | 14.3 | 0.0 | 43.2 | 6.2 |
| 0 2 6 | 1.4141 | 66.01 | 4 | 68.2 | 1.7 | 35.9 | 8.3 |
| 1 3 −4 | 1.4072 | 66.38 | 4 | 91.0 | 3.0 | 55.1 | 19.5 |
| 2 0 6 | 1.4029 | 66.61 | 2 | 33.3 | 0.2 | 35.2 | 3.9 |
| 3 3 −1 | 1.4004 | 66.74 | 4 | 40.6 | 0.6 | 28.5 | 5.2 |
| 3 3 −2 | 1.3993 | 66.80 | 4 | 85.1 | 2.6 | 59.8 | 22.8 |
| 4 1 −7 | 1.3969 | 66.93 | 4 | 95.8 | 3.3 | 37.1 | 8.8 |
| 2 3 2 | 1.3915 | 67.23 | 4 | 69.2 | 1.7 | 44.2 | 12.3 |
| 3 0 5 | 1.3901 | 67.30 | 2 | 60.5 | 0.7 | 37.6 | 4.5 |
| 2 3 −4 | 1.3874 | 67.45 | 4 | 57.0 | 1.2 | 43.2 | 11.7 |
| 0 3 4 | 1.3812 | 67.79 | 4 | 29.5 | 0.3 | 28.9 | 5.2 |
| 6 0 −3 | 1.3772 | 68.02 | 2 | 82.7 | 1.2 | 44.0 | 6.0 |
| 3 0 −8 | 1.3768 | 68.04 | 2 | 122.2 | 2.6 | 81.5 | 20.6 |
| 3 3 0 | 1.3766 | 68.05 | 4 | 47.2 | 0.8 | 34.1 | 7.2 |
| 1 0 7 | 1.3699 | 68.43 | 2 | 77.4 | 1.0 | 33.4 | 3.4 |
| 6 0 −2 | 1.3672 | 68.58 | 2 | 78.9 | 1.1 | 34.1 | 3.6 |
| 1 0 −8 | 1.3650 | 68.71 | 2 | 52.8 | 0.5 | 37.1 | 4.2 |
| 6 0 −4 | 1.3633 | 68.81 | 2 | 9.9 | 0.0 | 29.8 | 2.7 |
| 4 2 2 | 1.3541 | 69.34 | 4 | 38.3 | 0.5 | 28.5 | 4.9 |
| 2 1 6 | 1.3485 | 69.67 | 4 | 46.1 | 0.7 | 25.1 | 3.8 |
| 5 2 −1 | 1.3457 | 69.84 | 4 | 66.0 | 1.4 | 25.9 | 4.0 |
| 4 2 −6 | 1.3440 | 69.94 | 4 | 53.5 | 0.9 | 27.3 | 4.4 |

### Limits

Texture, absorption, anomalous scattering and diffuse scattering are left out. With the force constants interpolated between the supercell's own wave vectors, S736 has imaginary modes down to 0.15i THz, which are left out of any sum that meets them. At q = (1/15, 1/30, −1/10) in the conventional cell's reciprocal axes, interpolation gives 0.15i THz, and a supercell that holds that wave vector gives 0.34 THz. So that mode is an artefact of the interpolation. No separate long-range electric term is added to the phonons, so the splitting of longitudinal from transverse optical modes is missing at Γ and rough near it.

## Local structure and the atoms' vibrations of polymorph S736

The phonons here are calculated in the learned interatomic potential that was used for the structure search.

Total scattering and X-ray absorption fine structure see distances between atoms, blurred by vibration. Neighbours tend to move together, so the blur is less than their separate motions would give. For two atoms joined by the unit vector d, the mean square relative displacement is σ² = d·U₁·d + d·U₂·d − 2⟨(d·u₁)(d·u₂)⟩, where U is an atom's own mean square displacement and the last term is summed over all the phonons with their phases.

### Polymorph S736

The phonons are the learned potential's, from a supercell of 2744 atoms and a mesh of 12×8×6 wave vectors. Distances are those of its static structure, with no thermal expansion.

#### Near contacts

Each row is a set of contacts that symmetry makes equal, in the first shell of its two elements. Two elements are listed if their shortest distance is within 1.25 times the larger of their nearest-neighbour distances. A shell ends at the widest gap in their distances that begins within 1.35 times the shortest. σ² is in Å². The last column is the share of the two atoms' separate motion at 300 K that their moving together removes.

| Pair | Length (Å) | In the primitive cell | σ² at 20 K | σ² at 100 K | σ² at 200 K | σ² at 300 K | σ² at 450 K | σ² at 600 K | Correlation |
| --- | --- | --- | --- | --- | --- | --- | --- | --- | --- |
| Si–O | 1.588 | 2 | 0.0016 | 0.0016 | 0.0016 | 0.0017 | 0.0018 | 0.0020 | 90% |
| Si–O | 1.604 | 2 | 0.0016 | 0.0017 | 0.0017 | 0.0017 | 0.0019 | 0.0021 | 88% |
| Si–O | 1.605 | 2 | 0.0017 | 0.0017 | 0.0017 | 0.0017 | 0.0019 | 0.0021 | 88% |
| Si–O | 1.609 | 2 | 0.0017 | 0.0017 | 0.0017 | 0.0018 | 0.0019 | 0.0022 | 90% |
| Si–O | 1.610 | 2 | 0.0017 | 0.0017 | 0.0017 | 0.0018 | 0.0020 | 0.0022 | 91% |
| Si–O | 1.615 | 2 | 0.0017 | 0.0017 | 0.0018 | 0.0018 | 0.0020 | 0.0023 | 87% |
| Si–O | 1.615 | 2 | 0.0017 | 0.0017 | 0.0017 | 0.0018 | 0.0020 | 0.0022 | 89% |
| Si–O | 1.615 | 2 | 0.0017 | 0.0017 | 0.0018 | 0.0018 | 0.0020 | 0.0023 | 87% |
| Si–O | 1.617 | 2 | 0.0017 | 0.0017 | 0.0018 | 0.0018 | 0.0020 | 0.0023 | 88% |
| Si–O | 1.626 | 2 | 0.0018 | 0.0018 | 0.0018 | 0.0019 | 0.0021 | 0.0024 | 88% |
| Si–O | 1.626 | 2 | 0.0018 | 0.0018 | 0.0018 | 0.0019 | 0.0021 | 0.0023 | 92% |
| Si–O | 1.628 | 2 | 0.0018 | 0.0018 | 0.0018 | 0.0019 | 0.0021 | 0.0024 | 87% |
| Ge–O | 1.731 | 2 | 0.0016 | 0.0016 | 0.0017 | 0.0018 | 0.0020 | 0.0024 | 89% |
| Ge–O | 1.731 | 2 | 0.0016 | 0.0016 | 0.0017 | 0.0018 | 0.0020 | 0.0024 | 88% |
| Ge–O | 1.738 | 2 | 0.0016 | 0.0016 | 0.0017 | 0.0018 | 0.0021 | 0.0025 | 88% |
| Ge–O | 1.741 | 2 | 0.0017 | 0.0017 | 0.0018 | 0.0019 | 0.0021 | 0.0025 | 87% |
| Sn–O | 2.018 | 2 | 0.0020 | 0.0020 | 0.0023 | 0.0027 | 0.0034 | 0.0042 | 87% |
| Sn–O | 2.197 | 2 | 0.0030 | 0.0033 | 0.0043 | 0.0056 | 0.0077 | 0.0099 | 69% |
| Sn–O | 2.279 | 2 | 0.0037 | 0.0042 | 0.0057 | 0.0076 | 0.0106 | 0.0138 | 63% |

Where a shell is narrow, a measurement sees its thermal σ² and the static variance of its lengths added together. By kind, and split at any gap of over 0.2 Å, these are:

| Pair | Contacts in the primitive cell | Mean length (Å) | Static variance (Å²) | Thermal σ² at 20 K (Å²) | At 300 K | Range of lengths (Å) | Range of σ² at 300 K |
| --- | --- | --- | --- | --- | --- | --- | --- |
| Si–O | 24 | 1.613 | 0.0001 | 0.0017 | 0.0018 | 1.588 to 1.628 | 0.0017 to 0.0019 |
| Ge–O | 8 | 1.735 | 0.0000 | 0.0016 | 0.0018 | 1.731 to 1.741 | 0.0018 to 0.0019 |
| Sn–O | 6 | 2.165 | 0.0119 | 0.0029 | 0.0053 | 2.018 to 2.279 | 0.0027 to 0.0076 |

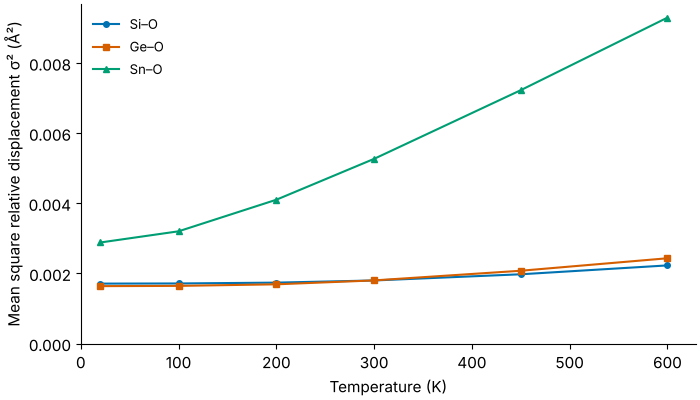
The mean σ² of each kind of near contact in S736. A stiff bond has a small value that rises slowly.

#### Pair distribution

Every pair within 13.5 Å adds a Gaussian of variance σ² at its distance. With ρᵢⱼ(r) the pairs of two elements per Å and per atom, each counted from both of its atoms, ρ the atoms per Å³ and w an element's weight, G(r) = Σ wᵢ·wⱼ·ρᵢⱼ(r)/(⟨w⟩²·r) − 4πr·ρ. Here ρ = 1/14.995. For X-rays w is taken as the atomic number, and for neutrons it is the natural element's scattering length in pymatgen's table. At 300 K, in 1/Å²:

| r (Å) | X-rays | neutrons |
| --- | --- | --- |
| 1.20 | −1.01 | −1.01 |
| 1.30 | −1.09 | −1.09 |
| 1.40 | −1.17 | −1.17 |
| 1.50 | −1.05 | −0.98 |
| 1.60 | 4.03 | 5.74 |
| 1.70 | 2.24 | 2.88 |
| 1.80 | −0.28 | −0.11 |
| 1.90 | −1.50 | −1.54 |
| 2.00 | −0.58 | −1.07 |
| 2.10 | −1.07 | −1.38 |
| 2.20 | −0.73 | −1.23 |
| 2.30 | −1.10 | −1.47 |
| 2.40 | −1.77 | −1.84 |
| 2.50 | −1.70 | −0.88 |
| 2.60 | −0.57 | 3.02 |
| 2.70 | −0.91 | 2.10 |
| 2.80 | −1.78 | −0.62 |
| 2.90 | −1.59 | −0.95 |
| 3.00 | −0.04 | −0.63 |
| 3.10 | 0.57 | −0.56 |
| 3.20 | −0.79 | −1.11 |
| 3.30 | 0.52 | −0.40 |
| 3.40 | 0.99 | 0.13 |
| 3.50 | 0.65 | 0.40 |
| 3.60 | 1.52 | 0.92 |
| 3.70 | 1.56 | 0.85 |
| 3.80 | 1.47 | 0.06 |
| 3.90 | 0.65 | −0.71 |
| 4.00 | −0.45 | −1.09 |
| 4.10 | −0.43 | −0.72 |
| 4.20 | 0.64 | 0.40 |
| 4.30 | 0.83 | 0.40 |
| 4.40 | 0.08 | −0.58 |
| 4.50 | −0.70 | −1.26 |
| 4.60 | −1.17 | −1.19 |
| 4.70 | −0.52 | −0.28 |
| 4.80 | 1.61 | 1.44 |
| 4.90 | 2.60 | 2.41 |
| 5.00 | 1.32 | 1.91 |
| 5.10 | 0.19 | 1.28 |
| 5.20 | −0.08 | 0.68 |
| 5.30 | −0.33 | −0.06 |
| 5.40 | −0.82 | −0.44 |
| 5.50 | −0.95 | −0.28 |
| 5.60 | −0.55 | −0.04 |
| 5.70 | −0.22 | −0.13 |
| 5.80 | −0.25 | −0.19 |
| 5.90 | −0.16 | 0.14 |
| 6.00 | 0.08 | 0.51 |
| 6.10 | 0.10 | 0.52 |
| 6.20 | −0.27 | 0.00 |
| 6.30 | −0.49 | −0.72 |
| 6.40 | −0.36 | −0.88 |
| 6.50 | −0.44 | −0.62 |
| 6.60 | −0.80 | −0.53 |
| 6.70 | −0.99 | −0.57 |
| 6.80 | −0.97 | −0.64 |
| 6.90 | −1.05 | −0.77 |
| 7.00 | −1.15 | −0.73 |
| 7.10 | −1.06 | −0.44 |
| 7.20 | −0.75 | −0.09 |
| 7.30 | −0.36 | 0.13 |
| 7.40 | −0.28 | 0.22 |
| 7.50 | −0.31 | 0.33 |
| 7.60 | −0.03 | 0.31 |
| 7.70 | 0.29 | −0.04 |
| 7.80 | 0.53 | −0.43 |
| 7.90 | 0.56 | −0.57 |
| 8.00 | 0.44 | −0.32 |

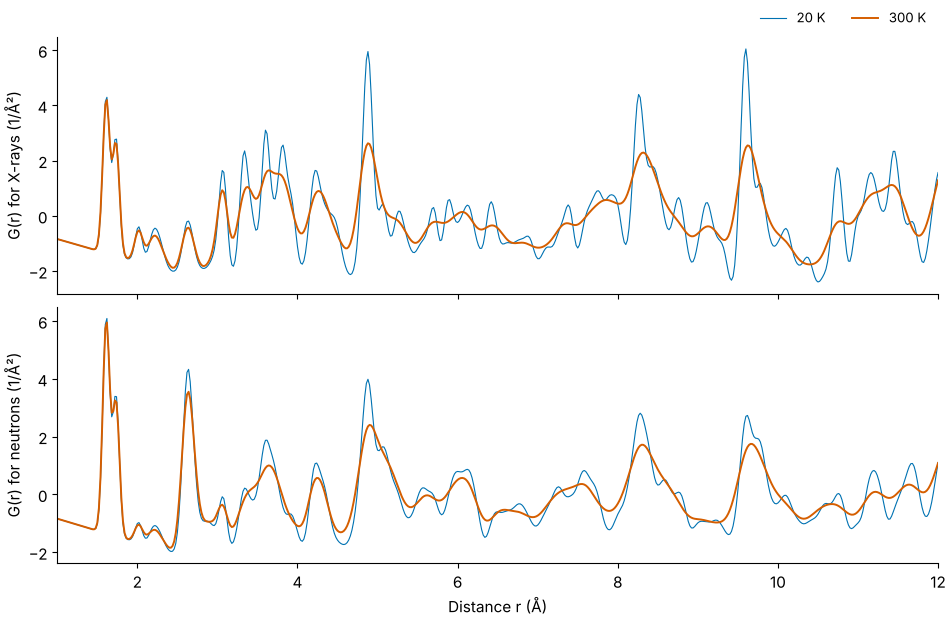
The reduced pair distribution function of S736 at 20 and 300 K, weighted for X-rays and for neutrons. The peaks' widths come from harmonic vibration alone, with no instrument's blur.

#### Kinetic energies and isotopes

An atom's kinetic energy K is half of its share of every mode's energy, and its mean force constant is its mass times its mean square angular frequency. K exceeds the classical 3kT/2 by an amount that, when hot, goes as the force constant over the mass, so among one element's sites the stiffest draws the heavy isotopes most. Modes too soft to count elsewhere are given their classical energy here. For a nominal isotope one unit heavier than the element's mean mass m, whether or not it has one, ln β = (K/kT − 3/2)/(m + 1), to first order in the mass. For the first site below at 300 K that is (54.592/25.852 − 1.5)/(16.00 + 1) = 35.99×10⁻³. Between two phases at equilibrium the difference of their 1000 ln β is the vibrational part of the fractionation, per thousand. In the heaviest elements the nucleus's size matters more.

| Element | Atoms | Nearest neighbour (Å) | K at 20 K (meV) | K at 300 K | K at 600 K | Force constant (N/m) | 1000 ln β at 300 K | At 600 K |
| --- | --- | --- | --- | --- | --- | --- | --- | --- |
| O | 2 | 1.741 | 40.768 | 54.592 | 86.342 | 233 | 35.99 | 10.00 |
| O | 2 | 1.588 | 43.535 | 58.609 | 89.272 | 321 | 45.13 | 13.33 |
| O | 2 | 1.604 | 51.026 | 64.105 | 92.964 | 429 | 57.63 | 17.53 |
| O | 2 | 1.615 | 51.337 | 63.609 | 92.416 | 410 | 56.50 | 16.91 |
| O | 2 | 1.617 | 49.429 | 62.352 | 91.494 | 381 | 53.64 | 15.86 |
| O | 2 | 1.626 | 49.722 | 62.129 | 91.299 | 375 | 53.14 | 15.64 |
| O | 2 | 1.605 | 51.567 | 64.359 | 93.021 | 429 | 58.21 | 17.60 |
| O | 2 | 1.610 | 51.683 | 64.125 | 92.691 | 417 | 57.68 | 17.22 |
| O | 2 | 1.615 | 49.744 | 62.175 | 91.384 | 378 | 53.24 | 15.73 |
| Si | 2 | 1.605 | 57.159 | 67.185 | 94.292 | 802 | 37.78 | 11.13 |
| Si | 2 | 1.604 | 56.552 | 66.816 | 94.058 | 790 | 37.29 | 10.97 |
| Si | 2 | 1.588 | 56.480 | 66.862 | 94.101 | 792 | 37.35 | 11.00 |
| Ge | 2 | 1.731 | 28.812 | 48.558 | 82.964 | 649 | 5.14 | 1.42 |
| Sn | 2 | 2.018 | 11.794 | 40.559 | 78.481 | 177 | 0.58 | 0.15 |

### Limits

The motion is harmonic, so the peaks are symmetric. These values have no error bar of their own. With the force constants interpolated between the supercell's own wave vectors, S736 has imaginary modes down to 0.15i THz, which are left out of any sum that meets them. At q = (1/15, 1/30, −1/10) in the conventional cell's reciprocal axes, interpolation gives 0.15i THz, and a supercell that holds that wave vector gives 0.34 THz. So that mode is an artefact of the interpolation. No separate long-range electric term is added to the phonons, so the splitting of longitudinal from transverse optical modes is missing at Γ and rough near it.

## Optical properties of Si3SnGeO9 in polymorph S736

It is one ordered structure, in space group P21.

#### Set-up

The cell has 28 atoms, and these vectors in Å, which fix the axes x, y and z and all fractional coordinates: a₁ = (0.0000, -4.8695, 0.0000); a₂ = (-8.2300, 0.0000, -0.0195); a₃ = (3.9541, 0.0000, -10.3742). The ground state is that of r²SCAN+rVV10 in VASP, at 600 eV on a 4×2×2 mesh, with 188 valence electrons.

```
       N       E                     dE             d eps       ncg     rms          rms(c)
DAV:   1    -0.301766802132E+03   -0.30177E+03   -0.65710E+00  5448   0.210E+01    0.499E+00
DAV:   2    -0.301797195471E+03   -0.30393E-01   -0.88484E-01  5712   0.978E+00    0.483E+00
DAV:   3    -0.301794977671E+03    0.22178E-02   -0.64951E-02  5624   0.196E+00    0.369E+00
DAV:   4    -0.301788633636E+03    0.63440E-02   -0.62287E-02  5504   0.345E+00    0.382E-01
DAV:   5    -0.301789261659E+03   -0.62802E-03   -0.18215E-02  5664   0.111E+00    0.243E-01
DAV:   6    -0.301789180449E+03    0.81210E-04   -0.43480E-03  5696   0.528E-01    0.128E-01
DAV:   7    -0.301789141711E+03    0.38738E-04   -0.59834E-04  5656   0.267E-01    0.679E-02
DAV:   8    -0.301788967500E+03    0.17421E-03   -0.54164E-04  5168   0.282E-01    0.345E-02
DAV:   9    -0.301788971789E+03   -0.42893E-05   -0.19383E-04  4936   0.126E-01    0.351E-02
DAV:  10    -0.301788979561E+03   -0.77722E-05   -0.31064E-05  3064   0.455E-02
   1 F= -.30178898E+03 E0= -.30178898E+03  d E =-.511003E-17
```

Its density was then held while many empty bands were found on other meshes. ε₂ is the sum of the squared dipoles of all the vertical transitions at each energy, integrated by tetrahedra, and ε₁ follows from it by the Kramers–Kronig relation. This treats electrons and holes as independent, so it has no excitons, no local fields and no transitions that need a phonon. These are the optical run's main settings.

```
ENCUT = 600
NBANDS = 222
ISMEAR = -5
SIGMA = 0.03
METAGGA = R2SCAN
LUSE_VDW = True
BPARAM = 11.95
CPARAM = 0.0093
ICHARG = 11
LOPTICS = True
OMEGAMAX = 120
NEDOS = 12001
CSHIFT = 1e-06
```

#### Convergence

On the 4×3×2 mesh VASP's real part begins with the static tensor:

```
  frequency dependent      REAL DIELECTRIC FUNCTION (independent particle, no local field effects) density-density
     E(ev)        X           Y           Z          XY          YZ          ZX
    0.000000    2.767497    2.790889    2.807658    0.000000    0.000000   -0.034677
```

On the 6×4×3 mesh VASP's real part begins with the static tensor:

```
  frequency dependent      REAL DIELECTRIC FUNCTION (independent particle, no local field effects) density-density
     E(ev)        X           Y           Z          XY          YZ          ZX
    0.000000    2.769729    2.792973    2.807920    0.000000    0.000000   -0.035241
```

| Mesh | Distinct points | Bands | Complete to (eV) | Least direct gap (eV) | ε₁(0) along x | Along y | Along z | Mean |
| --- | --- | --- | --- | --- | --- | --- | --- | --- |
| 4×3×2 | 12 | 224 | 25.97 | 4.024 | 2.768 | 2.791 | 2.808 | 2.789 |
| 6×4×3 | 28 | 224 | 26 | 4.072 | 2.770 | 2.793 | 2.808 | 2.790 |

A run is complete up to its top band's lowest level, measured from the valence top. VASP rounds the number of bands up to suit its processors, so two meshes can have unlike numbers. The finer mesh is the one used from here on. As a check, the static limit was also summed directly from the dipoles at the mesh's points, as ε = 1 + (8π e²/V) Σ w r²/ΔE, where r² is the squared dipole as a mean over x, y and z, with e² = 14.400 eV Å, V = 416.13 Å³ and w each point's weight with its spins. That gives 2.791, against 2.790 from VASP. Up to 23 eV, where both runs are complete, this sum is 2.707 on the coarser mesh and 2.707 on the finer. The table shows how this sum and the oscillator strengths build up with the transitions' energy.

| Up to (eV) | ε₁(0) so far | Electrons' worth of strength |
| --- | --- | --- |
| 5 | 1.156 | 1.03 |
| 6 | 1.277 | 2.14 |
| 7 | 1.414 | 3.89 |
| 8 | 1.564 | 6.43 |
| 9 | 1.677 | 8.87 |
| 10 | 1.785 | 11.85 |
| 11 | 1.916 | 16.21 |
| 12 | 2.049 | 21.52 |
| 14 | 2.257 | 32.03 |
| 16 | 2.417 | 42.87 |
| 18 | 2.542 | 53.71 |
| 20 | 2.634 | 63.76 |
| 22 | 2.688 | 70.88 |
| 24 | 2.722 | 76.14 |
| 26 | 2.747 | 80.92 |
| 28 | 2.764 | 84.73 |
| 30 | 2.773 | 86.83 |
| all | 2.791 | 94.50 |

A complete set of bands would give about the cell's 188 electrons, so 94 are missing, all in transitions above 26 eV. One electron's strength at the energy ΔE adds (4π e² ħ²/mV)/ΔE² = 3.31 eV²/ΔE² to the static permittivity. So the permittivity here is too low, by at most 94 × 3.31/26² = 0.46, and by less as far as those transitions lie higher.

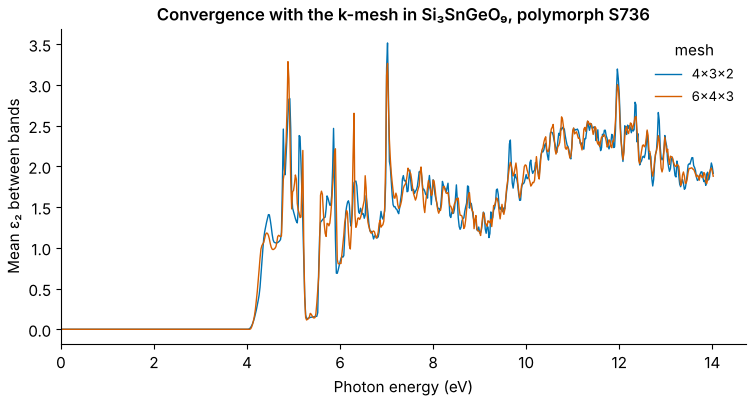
The mean ε₂ of transitions between bands on each k-mesh, as calculated, with no shift and no further smoothing.

#### The gap

The band edges were sought on the finer mesh and in a further run at the held density, at Γ and at the band edges' own points. These are VASP's levels in eV round the gap, where the edges and the least direct gap lie.

```
 k-point     2 :       0.0000    0.0000   -0.5000
  band No.  band energies     occupation
     93       0.9013      2.00000
     94       1.6636      2.00000
     95       5.6872      0.00000
     96       5.8092      0.00000
```

So r²SCAN+rVV10 has the valence top at (0, 0, -0.5) and the conduction bottom at (0, 0, -0.5), and its gap is 5.6872 − 1.6636 = 4.024 eV. The least direct gap is 4.024 eV, at (0, 0, -0.5).

A semilocal functional tends to make gaps too narrow, so the levels were calculated again in the hybrid HSE06. A gap needs fewer k-points than a spectrum does. It was run at 500 eV on a 3×2×2 mesh, with the band edges' own points added at no weight where the mesh lacks them. r²SCAN was run first with the same settings and no rVV10, to give the starting orbitals and a gap to compare with.

```
 k-point     5 :       0.0000    0.0000    0.5000
  band No.  band energies     occupation
     93       0.9222      2.00000
     94       1.6818      2.00000
     95       5.7545      0.00000
     96       5.8896      0.00000
```

Its gap is 5.7545 − 1.6818 = 4.073 eV, and its least direct gap among these few points 4.073 eV. The hybrid then took these settings and cycles.

```
ENCUT = 500
NBANDS = 104
GGA = PE
LHFCALC = True
HFSCREEN = 0.20787
PRECFOCK = Fast
```

```
       N       E                     dE             d eps       ncg     rms          rms(c)
DAV:   1    -0.251881002607E+03   -0.25188E+03   -0.31871E+00  2828   0.218E+01    0.364E+00
DAV:   2    -0.251967741032E+03   -0.86738E-01   -0.75663E-01  3264   0.651E+00    0.269E+00
DAV:   3    -0.251970043046E+03   -0.23020E-02   -0.52864E-02  3190   0.183E+00    0.223E+00
DAV:   4    -0.251970092638E+03   -0.49591E-04   -0.12759E-02  2748   0.828E-01    0.174E+00
DAV:   5    -0.251970105966E+03   -0.13328E-04   -0.19938E-03  1282   0.487E-01    0.132E+00
DAV:   6    -0.251970058718E+03    0.47248E-04   -0.12352E-03  1140   0.651E-01    0.102E+00
DAV:   7    -0.251970048377E+03    0.10341E-04   -0.11353E-03  1072   0.501E-01
   1 F= -.25197005E+03 E0= -.25197005E+03  d E =-.155306E-15
```

These are its levels at every point that was run.

```
 k-point     1 :       0.0000    0.0000    0.0000
  band No.  band energies     occupation
     93       0.3238      2.00000
     94       1.2513      2.00000
     95       6.2018      0.00000
     96       6.4141      0.00000
 k-point     2 :       0.3333    0.0000    0.0000
  band No.  band energies     occupation
     93       0.8739      2.00000
     94       1.1701      2.00000
     95       6.6115      0.00000
     96       6.8570      0.00000
 k-point     3 :       0.0000    0.5000    0.0000
  band No.  band energies     occupation
     93       0.4750      2.00000
     94       1.2213      2.00000
     95       6.4912      0.00000
     96       6.5531      0.00000
 k-point     4 :       0.3333    0.5000    0.0000
  band No.  band energies     occupation
     93       0.8986      2.00000
     94       1.1499      2.00000
     95       6.6012      0.00000
     96       6.6671      0.00000
 k-point     5 :       0.0000    0.0000    0.5000
  band No.  band energies     occupation
     93       0.4348      2.00000
     94       1.2570      2.00000
     95       6.0590      0.00000
     96       6.1835      0.00000
 k-point     6 :       0.3333    0.0000    0.5000
  band No.  band energies     occupation
     93       0.8975      2.00000
     94       1.1740      2.00000
     95       6.6215      0.00000
     96       6.7518      0.00000
 k-point     7 :       0.0000    0.5000    0.5000
  band No.  band energies     occupation
     93       0.4702      2.00000
     94       1.2253      2.00000
     95       6.3887      0.00000
     96       6.4862      0.00000
 k-point     8 :       0.3333    0.5000    0.5000
  band No.  band energies     occupation
     93       0.8828      2.00000
     94       1.1461      2.00000
     95       6.5760      0.00000
     96       6.6836      0.00000
```

The valence top lies at (0, 0, 0.5) and the conduction bottom at (0, 0, 0.5), so the gap is 6.0590 − 1.2570 = 4.802 eV. Among these points the least direct gap is 4.802 eV, at (0, 0, 0.5). At the same settings the hybrid thus changes the gap by +0.729 eV. Those settings, with no rVV10, a lower cutoff and fewer points, take the gap from r²SCAN+rVV10's 4.024 to 4.073 eV, which no error bar here covers. Against the gap of the spectrum's own bands, HSE06's lies 4.8020 − 4.0236 = 0.7784 eV higher. Moving all their empty levels up by that puts their least direct gap at 4.024 + 0.778 = 4.80 eV.

For an error bar both were run again on a 2×2×1 mesh. First r²SCAN, then HSE06:

```
 k-point     5 :       0.0000    0.0000   -0.5000
  band No.  band energies     occupation
     93       0.9221      2.00000
     94       1.6814      2.00000
     95       5.7540      0.00000
     96       5.8892      0.00000
```

```
 k-point     5 :       0.0000    0.0000   -0.5000
  band No.  band energies     occupation
     93       0.4374      2.00000
     94       1.2567      2.00000
     95       6.0588      0.00000
     96       6.1835      0.00000
```

Here the gaps are 5.7540 − 1.6814 = 4.073 eV and 6.0588 − 1.2567 = 4.802 eV, so the hybrid's change is +0.729 eV. HSE06's gaps on the two meshes differ by |4.8020 − 4.8021| = 0.0001 eV.

Heavy atoms' orbitals make up part of the band edges, so r²SCAN was also run with spinors and spin–orbit coupling, self-consistently on a 3×2×1 mesh with the band edges' own points added. These are the edges without the coupling, and then with it, where each level holds one electron.

```
 k-point     5 :       0.0000    0.0000   -0.5000
  band No.  band energies     occupation
     93       0.9222      2.00000
     94       1.6819      2.00000
     95       5.7543      0.00000
     96       5.8894      0.00000
```

```
 k-point     7 :       0.0000    0.0000   -0.5000
  band No.  band energies     occupation
    185       0.9215      1.00000
    186       0.9215      1.00000
    187       1.6806      1.00000
    188       1.6807      1.00000
    189       5.7372      0.00000
    190       5.7372      0.00000
    191       5.8806      0.00000
    192       5.8808      0.00000
```

The gap goes from 5.7543 − 1.6819 = 4.072 eV to 5.7372 − 1.6807 = 4.056 eV, a change of -0.016 eV. Added to HSE06's gap, that gives 4.79 eV. The spectrum below leaves the coupling out.

#### Which transitions are allowed

A transition's oscillator strength along an axis is f = ΔE |r|² / (ħ²/2m), with r the dipole between its two states, read from VASP's file WAVEDER. It is added up over degenerate levels, for one spin. ħ²/2m is 3.810 eV Å². Here and below, physical constants are CODATA's. V1 is the highest filled band and C1 the lowest empty one. Here a transition counts as allowed if f reaches 0.05 along some axis, as forbidden if it stays under 0.001, and as weak in between. These are the lowest at the points of the further run, among those from at most the 11 highest filled bands to at most the 7 lowest empty ones, with r²SCAN+rVV10's own energies.

At (0, 0, 0.333):

| ΔE (eV) | From | To | r² along x, y, z (Å²) | f along x | f along y | f along z | Kind |
| --- | --- | --- | --- | --- | --- | --- | --- |
| 4.072 | V1 (O p 54%, Sn s 24% and Sn p 17%) | C1 (Sn p 31%, O s 25%, O p 20% and Ge s 15%) | 0.1648, 0.0312, 0.0117 | 0.1762 | 0.0333 | 0.0125 | allowed |
| 4.174 | V1 (O p 54%, Sn s 24% and Sn p 17%) | C2 (Sn p 43%, O p 23%, O s 14% and Ge s 12%) | 0.6664, 0.0109, 0.0561 | 0.7300 | 0.0119 | 0.0614 | allowed |
| 4.862 | V2 (O p 54%, Sn s 22% and Sn p 11%) | C1 (Sn p 31%, O s 25%, O p 20% and Ge s 15%) | 0.0058, 0.0007, 0.7780 | 0.0075 | 0.0009 | 0.9928 | allowed |
| 4.963 | V2 (O p 54%, Sn s 22% and Sn p 11%) | C2 (Sn p 43%, O p 23%, O s 14% and Ge s 12%) | 0.0013, 0.0000, 0.1793 | 0.0017 | 0.0000 | 0.2336 | allowed |
| 5.411 | V1 (O p 54%, Sn s 24% and Sn p 17%) | C3 (O p 33%, Ge s 20%, O s 19% and Sn p 14%) | 0.0133, 0.0126, 0.0062 | 0.0190 | 0.0180 | 0.0089 | weak |
| 5.494 | V3 (O p 96%) | C1 (Sn p 31%, O s 25%, O p 20% and Ge s 15%) | 0.0227, 0.0034, 0.0298 | 0.0327 | 0.0050 | 0.0429 | weak |
| 5.546 | V4 (O p 97%) | C1 (Sn p 31%, O s 25%, O p 20% and Ge s 15%) | 0.0000, 0.0290, 0.0022 | 0.0000 | 0.0421 | 0.0032 | weak |
| 5.595 | V3 (O p 96%) | C2 (Sn p 43%, O p 23%, O s 14% and Ge s 12%) | 0.0132, 0.0082, 0.0010 | 0.0193 | 0.0120 | 0.0015 | weak |
| 5.647 | V4 (O p 97%) | C2 (Sn p 43%, O p 23%, O s 14% and Ge s 12%) | 0.0004, 0.0043, 0.0045 | 0.0006 | 0.0063 | 0.0066 | weak |
| 5.707 | V5 (O p 93%) | C1 (Sn p 31%, O s 25%, O p 20% and Ge s 15%) | 0.0127, 0.0000, 0.0001 | 0.0191 | 0.0000 | 0.0002 | weak |
| 5.712 | V1 (O p 54%, Sn s 24% and Sn p 17%) | C4 (Sn p 45%, O p 19% and Ge s 17%) | 0.0011, 0.0647, 0.0001 | 0.0017 | 0.0971 | 0.0001 | allowed |
| 5.808 | V5 (O p 93%) | C2 (Sn p 43%, O p 23%, O s 14% and Ge s 12%) | 0.0209, 0.0001, 0.0173 | 0.0318 | 0.0001 | 0.0263 | weak |

At (0, 0, -0.5):

| ΔE (eV) | From | To | r² along x, y, z (Å²) | f along x | f along y | f along z | Kind |
| --- | --- | --- | --- | --- | --- | --- | --- |
| 4.024 | V1 (O p 54%, Sn s 24% and Sn p 17%) | C1 (O s 29%, Sn p 28%, O p 18% and Ge s 15%) | 0.0000, 0.0380, 0.0000 | 0.0000 | 0.0401 | 0.0000 | weak |
| 4.146 | V1 (O p 54%, Sn s 24% and Sn p 17%) | C2 (Sn p 45%, O p 23%, O s 12% and Ge s 12%) | 0.8353, 0.0000, 0.0727 | 0.9089 | 0.0000 | 0.0791 | allowed |
| 4.786 | V2 (O p 55%, Sn s 22% and Sn p 11%) | C1 (O s 29%, Sn p 28%, O p 18% and Ge s 15%) | 0.0076, 0.0000, 1.0939 | 0.0095 | 0.0000 | 1.3741 | allowed |
| 4.908 | V2 (O p 55%, Sn s 22% and Sn p 11%) | C2 (Sn p 45%, O p 23%, O s 12% and Ge s 12%) | 0.0000, 0.0001, 0.0000 | 0.0000 | 0.0001 | 0.0000 | forbidden |
| 5.442 | V3 (O p 96%) | C1 (O s 29%, Sn p 28%, O p 18% and Ge s 15%) | 0.0354, 0.0000, 0.0323 | 0.0506 | 0.0000 | 0.0461 | allowed |
| 5.494 | V4 (O p 97%) | C1 (O s 29%, Sn p 28%, O p 18% and Ge s 15%) | 0.0000, 0.0358, 0.0000 | 0.0000 | 0.0516 | 0.0000 | allowed |
| 5.564 | V3 (O p 96%) | C2 (Sn p 45%, O p 23%, O s 12% and Ge s 12%) | 0.0000, 0.0099, 0.0000 | 0.0000 | 0.0145 | 0.0000 | weak |
| 5.609 | V1 (O p 54%, Sn s 24% and Sn p 17%) | C3 (O p 38%, Ge s 27% and O s 17%) | 0.0133, 0.0000, 0.0057 | 0.0195 | 0.0000 | 0.0084 | weak |
| 5.616 | V4 (O p 97%) | C2 (Sn p 45%, O p 23%, O s 12% and Ge s 12%) | 0.0016, 0.0000, 0.0110 | 0.0024 | 0.0000 | 0.0163 | weak |
| 5.660 | V5 (O p 93%) | C1 (O s 29%, Sn p 28%, O p 18% and Ge s 15%) | 0.0000, 0.0001, 0.0000 | 0.0000 | 0.0002 | 0.0000 | forbidden |
| 5.688 | V1 (O p 54%, Sn s 24% and Sn p 17%) | C4 (Sn p 48%, O p 19% and Ge s 15%) | 0.0000, 0.0236, 0.0000 | 0.0000 | 0.0352 | 0.0000 | weak |
| 5.782 | V5 (O p 93%) | C2 (Sn p 45%, O p 23%, O s 12% and Ge s 12%) | 0.0329, 0.0000, 0.0096 | 0.0499 | 0.0000 | 0.0146 | weak |

At Γ:

| ΔE (eV) | From | To | r² along x, y, z (Å²) | f along x | f along y | f along z | Kind |
| --- | --- | --- | --- | --- | --- | --- | --- |
| 4.165 | V1 (O p 54%, Sn s 25% and Sn p 17%) | C1 (Sn p 42%, O p 24%, O s 13% and Ge s 13%) | 0.7975, 0.0000, 0.0500 | 0.8718 | 0.0000 | 0.0547 | allowed |
| 4.401 | V1 (O p 54%, Sn s 25% and Sn p 17%) | C2 (Sn p 37%, O p 23%, O s 20% and Ge s 13%) | 0.0000, 0.0713, 0.0000 | 0.0000 | 0.0823 | 0.0000 | allowed |
| 4.956 | V1 (O p 54%, Sn s 25% and Sn p 17%) | C3 (O s 30%, O p 28% and Ge s 16%) | 0.0431, 0.0000, 0.0130 | 0.0560 | 0.0000 | 0.0170 | allowed |
| 5.038 | V2 (O p 52%, Sn s 22% and Sn p 10%) | C1 (Sn p 42%, O p 24%, O s 13% and Ge s 13%) | 0.0000, 0.0012, 0.0000 | 0.0000 | 0.0016 | 0.0000 | weak |
| 5.274 | V2 (O p 52%, Sn s 22% and Sn p 10%) | C2 (Sn p 37%, O p 23%, O s 20% and Ge s 13%) | 0.0059, 0.0000, 0.5864 | 0.0081 | 0.0000 | 0.8118 | allowed |
| 5.599 | V3 (O p 97%) | C1 (Sn p 42%, O p 24%, O s 13% and Ge s 13%) | 0.0000, 0.0185, 0.0000 | 0.0000 | 0.0272 | 0.0000 | weak |
| 5.641 | V4 (O p 96%) | C1 (Sn p 42%, O p 24%, O s 13% and Ge s 13%) | 0.0043, 0.0000, 0.0000 | 0.0064 | 0.0000 | 0.0001 | weak |
| 5.699 | V1 (O p 54%, Sn s 25% and Sn p 17%) | C4 (Sn p 46%, O p 18% and Ge s 18%) | 0.0000, 0.0852, 0.0000 | 0.0000 | 0.1274 | 0.0000 | allowed |
| 5.814 | V5 (O p 93%) | C1 (Sn p 42%, O p 24%, O s 13% and Ge s 13%) | 0.0336, 0.0000, 0.0667 | 0.0513 | 0.0000 | 0.1017 | allowed |
| 5.829 | V2 (O p 52%, Sn s 22% and Sn p 10%) | C3 (O s 30%, O p 28% and Ge s 16%) | 0.0000, 0.0035, 0.0000 | 0.0000 | 0.0054 | 0.0000 | weak |
| 5.835 | V3 (O p 97%) | C2 (Sn p 37%, O p 23%, O s 20% and Ge s 13%) | 0.0426, 0.0000, 0.0244 | 0.0653 | 0.0000 | 0.0373 | allowed |
| 5.840 | V6 (O p 94%) | C1 (Sn p 42%, O p 24%, O s 13% and Ge s 13%) | 0.0000, 0.0019, 0.0000 | 0.0000 | 0.0029 | 0.0000 | weak |

The lowest transition, at (0, 0, -0.5), goes from O p 54%, Sn s 24% and Sn p 17% to O s 29%, Sn p 28%, O p 18% and Ge s 15%. It is weak, with f = 0.040 along y. The lowest allowed one at the points listed lies 0.048 eV higher, at (0, 0, 0.333).

#### The spectrum

These are rows of VASP's imaginary part, every 0.1 eV and then every 0.5, on the 6×4×3 mesh, from just under the gap, before any shift.

```
  frequency dependent IMAGINARY DIELECTRIC FUNCTION (independent particle, no local field effects) density-density
     E(ev)      X         Y         Z        XY        YZ        ZX
    3.800000    0.000000    0.000000    0.000000    0.000000    0.000000    0.000000
    3.900000    0.000000    0.000000    0.000000    0.000000    0.000000    0.000000
    4.000000    0.000000    0.000000    0.000000    0.000000    0.000000    0.000000
    4.100000    0.072859    0.005095    0.006405    0.000000    0.000000   -0.020772
    4.200000    0.929746    0.036984    0.075988    0.000000    0.000000   -0.259072
    4.300000    2.640531    0.100080    0.230951    0.000000    0.000000   -0.757872
    4.400000    3.041847    0.185166    0.277488    0.000000    0.000000   -0.873290
    4.500000    2.611477    0.353147    0.183711    0.000000    0.000000   -0.635884
    4.600000    2.326090    0.525841    0.126949    0.000000    0.000000   -0.467857
    4.700000    1.835667    1.489993    0.109708    0.000000    0.000000   -0.162358
    4.800000    2.252852    3.307865    0.176023    0.000000    0.000000   -0.021201
    4.900000    1.593081    5.695628    2.132134    0.000000    0.000000    0.464705
    5.000000    0.861751    1.548635    2.695841    0.000000    0.000000    0.445446
    5.100000    0.707078    0.498214    3.168312    0.000000    0.000000    0.233169
    5.200000    0.679601    0.207275    7.075000    0.000000    0.000000   -0.411374
    5.300000    0.088397    0.152155    0.122139    0.000000    0.000000   -0.096046
    5.400000    0.152106    0.108180    0.227483    0.000000    0.000000   -0.175595
    5.500000    0.432412    0.105910    0.410056    0.000000    0.000000   -0.235405
    5.600000    1.641102    1.503161    1.932092    0.000000    0.000000   -0.988449
    5.700000    1.053850    1.071705    1.180455    0.000000    0.000000   -0.665111
    5.800000    0.928992    1.383614    1.928637    0.000000    0.000000   -0.597522
    5.900000    1.213795    1.345296    4.306407    0.000000    0.000000   -0.630230
    6.000000    0.588898    0.804136    1.042165    0.000000    0.000000   -0.379072
    6.100000    0.740845    1.560020    1.660861    0.000000    0.000000    0.035135
    6.200000    0.624870    1.439305    1.017738    0.000000    0.000000    0.098935
    6.300000    1.627985    3.433450    4.011891    0.000000    0.000000    1.524844
    6.400000    1.209265    1.812105    1.081511    0.000000    0.000000    0.172488
    6.500000    1.112156    1.996004    1.486577    0.000000    0.000000    0.263315
    6.600000    1.068520    1.433106    1.440771    0.000000    0.000000    0.410325
    6.700000    1.069190    1.237330    1.301882    0.000000    0.000000    0.423918
    6.800000    0.901661    1.308777    1.210113    0.000000    0.000000    0.228796
    6.900000    0.936308    1.459432    1.421890    0.000000    0.000000    0.223855
    7.000000    1.241653    5.084190    3.157962    0.000000    0.000000    0.797458
    7.100000    1.285822    2.350809    2.115817    0.000000    0.000000    0.659226
    7.200000    1.286463    2.193152    1.540973    0.000000    0.000000    0.432103
    7.300000    1.274133    2.078854    1.216263    0.000000    0.000000    0.172231
    7.400000    1.493423    2.385305    1.457972    0.000000    0.000000    0.085850
    7.500000    1.780117    2.185824    1.839672    0.000000    0.000000   -0.118239
    7.600000    1.541218    1.584389    1.772671    0.000000    0.000000    0.055164
    7.700000    1.721244    1.458086    2.093449    0.000000    0.000000   -0.003106
    7.800000    1.611122    1.220103    1.703371    0.000000    0.000000    0.237078
    7.900000    1.652539    1.548273    2.319835    0.000000    0.000000    0.302465
    8.000000    1.724983    1.585957    2.281812    0.000000    0.000000    0.502969
    8.100000    1.275729    1.297589    1.797921    0.000000    0.000000    0.245461
    8.200000    1.560221    1.566149    1.984868    0.000000    0.000000    0.161944
    8.300000    1.484952    1.523414    1.973023    0.000000    0.000000    0.209328
    8.400000    1.295013    1.517567    1.638171    0.000000    0.000000    0.098318
    8.500000    1.428473    1.669756    1.735032    0.000000    0.000000    0.254980
    8.600000    1.036489    1.640554    1.505782    0.000000    0.000000    0.046196
    8.700000    0.929348    1.633708    1.459790    0.000000    0.000000    0.016660
    8.800000    1.021465    1.929599    1.685935    0.000000    0.000000   -0.053246
    8.900000    1.008479    1.533265    1.494098    0.000000    0.000000    0.028838
    9.000000    0.956809    1.179016    1.503638    0.000000    0.000000    0.010594
    9.100000    1.116604    1.493429    1.577222    0.000000    0.000000   -0.066526
    9.200000    1.098913    1.365003    1.488156    0.000000    0.000000   -0.019655
    9.300000    1.383905    1.352194    1.878139    0.000000    0.000000    0.109610
    9.400000    1.424019    1.213512    2.023492    0.000000    0.000000    0.021789
    9.500000    1.399354    1.224610    1.697463    0.000000    0.000000    0.076120
    9.600000    1.726960    1.566215    2.148253    0.000000    0.000000    0.284582
    9.700000    1.868476    1.738907    2.230114    0.000000    0.000000    0.164171
    9.800000    1.905831    1.977060    2.029622    0.000000    0.000000   -0.204448
    9.900000    1.782998    1.672074    1.871072    0.000000    0.000000   -0.287789
   10.000000    1.846056    1.948639    2.270880    0.000000    0.000000   -0.232327
   10.100000    1.782493    1.571817    1.877146    0.000000    0.000000   -0.157128
   10.200000    1.985297    1.830974    2.137197    0.000000    0.000000   -0.153140
   10.300000    1.984468    1.839010    2.101565    0.000000    0.000000    0.011650
   10.400000    2.480201    2.043857    2.476333    0.000000    0.000000    0.032670
   10.500000    2.097001    2.291592    2.303496    0.000000    0.000000    0.009491
   10.600000    2.468968    2.132691    2.569856    0.000000    0.000000    0.055488
   10.700000    2.277107    2.157816    2.337735    0.000000    0.000000    0.228015
   10.800000    2.559836    2.392650    2.523885    0.000000    0.000000    0.056323
   10.900000    2.333882    2.191806    2.130797    0.000000    0.000000   -0.169683
   11.000000    2.750252    2.410032    2.245625    0.000000    0.000000   -0.049694
   11.100000    2.560894    2.413530    2.247035    0.000000    0.000000   -0.018414
   11.200000    2.354373    2.213790    1.996758    0.000000    0.000000   -0.056086
   11.300000    2.853009    2.473593    2.249141    0.000000    0.000000   -0.126093
   11.400000    2.543075    2.515553    2.470598    0.000000    0.000000   -0.211392
   11.500000    2.504402    2.435823    2.482586    0.000000    0.000000   -0.180270
   11.600000    2.061492    2.521761    2.378602    0.000000    0.000000   -0.095500
   11.700000    2.152188    2.909443    2.059865    0.000000    0.000000   -0.036137
   11.800000    2.205289    2.579099    2.136374    0.000000    0.000000   -0.231335
   11.900000    2.432062    2.391118    2.395166    0.000000    0.000000   -0.143630
   12.000000    2.735181    2.700743    3.025686    0.000000    0.000000   -0.175712
   12.100000    2.212431    2.024548    2.280189    0.000000    0.000000   -0.079768
   12.200000    2.087969    2.881124    2.215072    0.000000    0.000000   -0.124017
   12.300000    2.176895    2.847030    2.487584    0.000000    0.000000   -0.109347
   12.400000    2.001561    2.782169    2.260692    0.000000    0.000000   -0.076809
   12.500000    2.111847    2.314667    2.345105    0.000000    0.000000    0.093814
   12.600000    2.394037    2.650780    2.316207    0.000000    0.000000    0.011594
   12.700000    1.835429    2.065749    1.947943    0.000000    0.000000    0.059984
   12.800000    2.101237    2.388856    2.130001    0.000000    0.000000   -0.185471
   12.900000    1.960196    2.032019    1.905773    0.000000    0.000000   -0.086430
   13.000000    2.402668    2.221651    2.170064    0.000000    0.000000   -0.151957
   13.100000    2.085488    2.059001    2.273961    0.000000    0.000000   -0.287056
   13.200000    2.090996    1.982231    1.951013    0.000000    0.000000   -0.247624
   13.300000    2.090285    1.742921    1.854512    0.000000    0.000000   -0.296943
   13.400000    2.093580    1.741632    1.794459    0.000000    0.000000   -0.274185
   13.500000    2.190558    1.858671    1.888392    0.000000    0.000000   -0.337168
   13.600000    2.214695    1.891077    1.792722    0.000000    0.000000   -0.266620
   13.700000    2.147438    1.822722    1.677599    0.000000    0.000000   -0.124422
   13.800000    2.038873    1.809309    1.732871    0.000000    0.000000   -0.178499
   13.900000    1.996092    1.861727    1.711249    0.000000    0.000000   -0.252875
   14.000000    2.420317    1.651141    1.703975    0.000000    0.000000   -0.136823
   14.500000    2.327187    1.828184    1.729673    0.000000    0.000000   -0.149967
   15.000000    1.989111    1.753171    1.673949    0.000000    0.000000   -0.053603
   15.500000    2.079309    1.752516    1.880481    0.000000    0.000000    0.126009
   16.000000    1.706092    1.505501    1.619494    0.000000    0.000000    0.019874
   16.500000    1.766116    1.483824    1.661241    0.000000    0.000000   -0.025038
   17.000000    1.783218    1.607207    1.716846    0.000000    0.000000   -0.131256
   17.500000    1.571908    1.650282    1.605130    0.000000    0.000000   -0.012706
   18.000000    1.343712    1.582796    1.711200    0.000000    0.000000    0.000885
   18.500000    1.452622    1.545366    1.437692    0.000000    0.000000    0.075634
   19.000000    1.399474    1.606709    1.492786    0.000000    0.000000    0.043886
   19.500000    1.148360    1.324639    1.173641    0.000000    0.000000    0.053462
   20.000000    1.069112    1.162652    1.166321    0.000000    0.000000    0.043726
   20.500000    0.918337    1.046455    0.890445    0.000000    0.000000    0.010706
   21.000000    1.002017    0.946724    0.902834    0.000000    0.000000    0.030869
   21.500000    0.772115    0.742517    0.774790    0.000000    0.000000    0.029093
   22.000000    0.784193    0.781590    0.709420    0.000000    0.000000    0.023431
   22.500000    0.665333    0.656978    0.636473    0.000000    0.000000    0.046163
   23.000000    0.652386    0.594174    0.650237    0.000000    0.000000    0.025267
   23.500000    0.540742    0.502632    0.549239    0.000000    0.000000    0.001912
   24.000000    0.544480    0.521932    0.493347    0.000000    0.000000   -0.003254
```

Every transition under 30 eV was moved up by the 0.778 eV that brings the gap to HSE06's, with its dipole kept, and ε₁ was found again. That takes the mean static permittivity from 2.79 to 2.66, with principal values from 2.62 to 2.69.

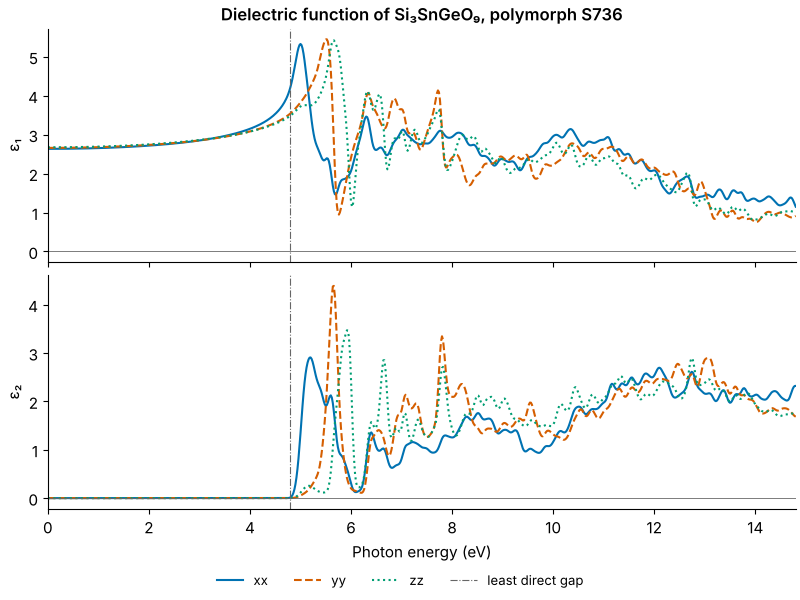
The real (top) and imaginary (bottom) diagonal parts of the dielectric tensor from independent transitions in r²SCAN+rVV10, moved up by 0.78 eV to HSE06's gap, smoothed by 0.05 eV.

The table gives the tensor that results, in the axes above, each value as a mean over 0.02 eV. The complex index is n + ik = √ε, the absorption coefficient is α = 4πk/λ, and the reflectance face on is |(√ε − 1)/(√ε + 1)|². In the table n, k and α are those of the mean of the tensor's diagonal, and R is the mean over its three principal polarisations.

| Energy (eV) | ε₁ xx | ε₁ yy | ε₁ zz | ε₁ xz | ε₂ xx | ε₂ yy | ε₂ zz | ε₂ xz | n | k | α (1/µm) | R (%) |
| --- | --- | --- | --- | --- | --- | --- | --- | --- | --- | --- | --- | --- |
| 0.0 | 2.63 | 2.66 | 2.67 | -0.03 | 0.00 | 0.00 | 0.00 | 0.00 | 1.630 | 0.000 | 0.00 | 5.7 |
| 0.5 | 2.64 | 2.66 | 2.68 | -0.03 | 0.00 | 0.00 | 0.00 | 0.00 | 1.631 | 0.000 | 0.00 | 5.8 |
| 1.0 | 2.65 | 2.68 | 2.69 | -0.03 | 0.00 | 0.00 | 0.00 | 0.00 | 1.635 | 0.000 | 0.00 | 5.8 |
| 1.5 | 2.68 | 2.70 | 2.71 | -0.03 | 0.00 | 0.00 | 0.00 | 0.00 | 1.643 | 0.000 | 0.00 | 5.9 |
| 2.0 | 2.72 | 2.74 | 2.75 | -0.04 | 0.00 | 0.00 | 0.00 | 0.00 | 1.653 | 0.000 | 0.00 | 6.1 |
| 2.5 | 2.77 | 2.78 | 2.80 | -0.04 | 0.00 | 0.00 | 0.00 | 0.00 | 1.668 | 0.000 | 0.00 | 6.3 |
| 3.0 | 2.85 | 2.85 | 2.86 | -0.05 | 0.00 | 0.00 | 0.00 | 0.00 | 1.689 | 0.000 | 0.00 | 6.6 |
| 3.5 | 2.96 | 2.94 | 2.95 | -0.06 | 0.00 | 0.00 | 0.00 | 0.00 | 1.718 | 0.000 | 0.00 | 7.0 |
| 3.9 | 3.10 | 3.05 | 3.05 | -0.08 | 0.00 | 0.00 | 0.00 | 0.00 | 1.751 | 0.000 | 0.00 | 7.5 |
| 4.0 | 3.15 | 3.08 | 3.08 | -0.08 | 0.00 | 0.00 | 0.00 | 0.00 | 1.761 | 0.000 | 0.00 | 7.6 |
| 4.1 | 3.20 | 3.12 | 3.11 | -0.09 | 0.00 | 0.00 | 0.00 | 0.00 | 1.772 | 0.000 | 0.00 | 7.8 |
| 4.2 | 3.26 | 3.15 | 3.14 | -0.10 | 0.00 | 0.00 | 0.00 | 0.00 | 1.785 | 0.000 | 0.00 | 7.9 |
| 4.3 | 3.33 | 3.20 | 3.18 | -0.11 | 0.00 | 0.00 | 0.00 | 0.00 | 1.799 | 0.000 | 0.00 | 8.2 |
| 4.4 | 3.42 | 3.25 | 3.23 | -0.12 | 0.00 | 0.00 | 0.00 | 0.00 | 1.816 | 0.000 | 0.00 | 8.4 |
| 4.5 | 3.53 | 3.30 | 3.28 | -0.14 | 0.00 | 0.00 | 0.00 | 0.00 | 1.835 | 0.000 | 0.00 | 8.7 |
| 4.6 | 3.67 | 3.37 | 3.33 | -0.17 | 0.00 | 0.00 | 0.00 | 0.00 | 1.859 | 0.000 | 0.00 | 9.0 |
| 4.7 | 3.86 | 3.44 | 3.40 | -0.21 | 0.00 | 0.00 | 0.00 | 0.00 | 1.889 | 0.000 | 0.00 | 9.4 |
| 4.8 | 4.17 | 3.54 | 3.48 | -0.28 | 0.00 | 0.00 | 0.00 | 0.00 | 1.931 | 0.000 | 0.00 | 10.1 |
| 4.9 | 4.84 | 3.67 | 3.60 | -0.44 | 0.18 | 0.01 | 0.01 | -0.05 | 2.009 | 0.017 | 0.82 | 11.1 |
| 5.0 | 5.52 | 3.82 | 3.74 | -0.61 | 1.26 | 0.05 | 0.10 | -0.35 | 2.091 | 0.112 | 5.70 | 12.5 |
| 5.1 | 4.65 | 4.00 | 3.75 | -0.32 | 2.73 | 0.11 | 0.24 | -0.78 | 2.048 | 0.251 | 12.98 | 13.1 |
| 5.2 | 3.55 | 4.24 | 3.74 | 0.10 | 3.05 | 0.22 | 0.27 | -0.86 | 1.983 | 0.298 | 15.70 | 13.3 |
| 5.3 | 2.70 | 4.50 | 3.81 | 0.40 | 2.46 | 0.40 | 0.16 | -0.57 | 1.934 | 0.260 | 13.97 | 12.5 |
| 5.4 | 2.49 | 5.06 | 4.04 | 0.52 | 2.34 | 0.59 | 0.12 | -0.45 | 1.982 | 0.256 | 14.03 | 13.2 |
| 5.5 | 2.28 | 5.43 | 4.41 | 0.53 | 1.68 | 1.62 | 0.11 | -0.12 | 2.029 | 0.280 | 15.62 | 13.0 |
| 5.6 | 2.20 | 5.09 | 5.20 | 0.53 | 2.41 | 3.73 | 0.21 | 0.00 | 2.101 | 0.504 | 28.61 | 16.3 |
| 5.7 | 1.20 | 0.36 | 4.88 | 0.27 | 1.26 | 4.22 | 1.74 | 0.41 | 1.638 | 0.735 | 42.44 | 16.1 |
| 5.8 | 1.96 | 1.19 | 4.98 | 0.02 | 0.95 | 1.37 | 3.06 | 0.48 | 1.726 | 0.520 | 30.55 | 10.3 |
| 5.9 | 1.87 | 1.81 | 3.45 | -0.33 | 0.65 | 0.42 | 3.19 | 0.19 | 1.604 | 0.443 | 26.50 | 7.8 |
| 6.0 | 1.90 | 2.43 | -0.79 | -0.14 | 0.21 | 0.16 | 2.51 | 0.04 | 1.162 | 0.412 | 25.08 | 12.8 |
| 6.1 | 2.58 | 2.89 | 2.37 | -0.25 | 0.10 | 0.15 | 0.14 | -0.11 | 1.616 | 0.041 | 2.51 | 5.6 |
| 6.2 | 2.95 | 3.25 | 3.20 | -0.22 | 0.14 | 0.08 | 0.21 | -0.16 | 1.770 | 0.041 | 2.55 | 7.8 |
| 6.3 | 3.66 | 3.99 | 4.23 | -0.46 | 0.70 | 0.15 | 0.63 | -0.31 | 1.994 | 0.124 | 7.90 | 11.2 |
| 6.4 | 2.79 | 3.65 | 3.54 | 0.02 | 1.61 | 1.36 | 1.95 | -1.02 | 1.876 | 0.437 | 28.37 | 11.7 |
| 6.5 | 2.57 | 3.73 | 3.80 | 0.29 | 1.00 | 1.57 | 1.33 | -0.66 | 1.867 | 0.348 | 22.92 | 10.6 |
| 6.6 | 2.75 | 3.27 | 4.39 | 0.42 | 0.97 | 1.38 | 2.37 | -0.58 | 1.908 | 0.413 | 27.60 | 11.4 |
| 6.7 | 2.25 | 2.94 | 0.88 | 0.76 | 0.90 | 0.90 | 2.50 | -0.53 | 1.501 | 0.477 | 32.40 | 10.9 |
| 6.8 | 2.69 | 3.86 | 2.82 | 0.82 | 0.55 | 0.89 | 1.02 | -0.32 | 1.782 | 0.229 | 15.81 | 8.8 |
| 6.9 | 2.86 | 4.03 | 2.85 | 0.87 | 0.71 | 1.81 | 1.61 | 0.11 | 1.841 | 0.374 | 26.13 | 10.2 |
| 7.0 | 3.17 | 3.74 | 3.21 | 0.81 | 0.65 | 1.39 | 0.97 | 0.07 | 1.856 | 0.270 | 19.14 | 9.7 |
| 7.1 | 2.76 | 2.60 | 1.64 | -0.14 | 0.95 | 2.02 | 1.21 | 0.28 | 1.589 | 0.439 | 31.57 | 8.2 |
| 7.2 | 2.87 | 3.08 | 2.98 | 0.35 | 1.17 | 1.81 | 1.07 | 0.16 | 1.767 | 0.382 | 27.86 | 9.4 |
| 7.3 | 2.81 | 3.04 | 3.33 | 0.46 | 1.10 | 2.06 | 1.66 | 0.31 | 1.805 | 0.446 | 32.97 | 10.5 |
| 7.4 | 2.74 | 2.61 | 2.73 | 0.30 | 1.03 | 1.38 | 1.37 | 0.42 | 1.682 | 0.373 | 27.99 | 8.3 |
| 7.5 | 2.77 | 3.04 | 2.96 | 0.13 | 1.08 | 1.23 | 1.30 | 0.40 | 1.745 | 0.345 | 26.26 | 8.9 |
| 7.6 | 2.87 | 3.43 | 3.40 | 0.23 | 0.92 | 1.35 | 1.34 | 0.26 | 1.828 | 0.328 | 25.29 | 9.8 |
| 7.7 | 3.00 | 3.99 | 3.55 | 0.31 | 0.93 | 1.50 | 1.43 | 0.23 | 1.905 | 0.338 | 26.35 | 10.8 |
| 7.8 | 3.13 | 2.43 | 3.18 | 0.26 | 1.29 | 5.09 | 3.29 | 0.85 | 1.904 | 0.846 | 66.87 | 17.1 |
| 7.9 | 2.91 | 2.12 | 1.95 | -0.26 | 1.28 | 2.18 | 1.92 | 0.61 | 1.622 | 0.552 | 44.24 | 10.4 |
| 8.0 | 2.90 | 2.37 | 2.27 | -0.39 | 1.25 | 2.18 | 1.44 | 0.34 | 1.658 | 0.490 | 39.71 | 9.7 |
| 8.1 | 3.09 | 2.60 | 2.76 | -0.29 | 1.32 | 2.20 | 1.22 | 0.13 | 1.739 | 0.455 | 37.32 | 10.0 |
| 8.2 | 3.04 | 2.20 | 3.07 | -0.23 | 1.50 | 2.41 | 1.53 | 0.06 | 1.744 | 0.520 | 43.23 | 11.0 |
| 8.3 | 2.76 | 1.72 | 2.79 | -0.06 | 1.78 | 2.12 | 1.80 | -0.14 | 1.658 | 0.573 | 48.19 | 10.7 |
| 8.4 | 2.76 | 1.76 | 2.97 | 0.03 | 1.54 | 1.49 | 1.74 | 0.05 | 1.651 | 0.481 | 40.94 | 9.2 |
| 8.5 | 2.72 | 2.02 | 2.91 | 0.24 | 1.82 | 1.58 | 2.38 | 0.10 | 1.694 | 0.569 | 49.01 | 10.6 |
| 8.6 | 2.45 | 2.21 | 2.63 | 0.11 | 1.45 | 1.21 | 1.67 | 0.20 | 1.621 | 0.445 | 38.79 | 8.2 |
| 8.7 | 2.42 | 2.20 | 2.46 | 0.06 | 1.60 | 1.47 | 2.16 | 0.29 | 1.627 | 0.535 | 47.22 | 9.5 |
| 8.8 | 2.19 | 2.21 | 2.37 | -0.11 | 1.67 | 1.50 | 2.27 | 0.51 | 1.606 | 0.565 | 50.39 | 9.7 |
| 8.9 | 2.29 | 2.41 | 2.26 | -0.20 | 1.25 | 1.27 | 1.76 | 0.23 | 1.588 | 0.449 | 40.53 | 8.1 |
| 9.0 | 2.33 | 2.45 | 2.49 | -0.09 | 1.44 | 1.58 | 2.23 | 0.20 | 1.645 | 0.532 | 48.55 | 9.6 |
| 9.1 | 2.25 | 2.28 | 2.07 | -0.19 | 1.49 | 1.53 | 1.99 | 0.26 | 1.574 | 0.530 | 48.93 | 9.0 |
| 9.2 | 2.39 | 2.43 | 2.06 | -0.14 | 1.32 | 1.41 | 1.55 | 0.12 | 1.581 | 0.452 | 42.13 | 8.0 |
| 9.3 | 2.16 | 2.44 | 2.10 | -0.32 | 1.46 | 1.66 | 1.65 | 0.18 | 1.577 | 0.504 | 47.52 | 8.7 |
| 9.4 | 2.13 | 2.29 | 2.21 | -0.28 | 0.99 | 1.61 | 1.56 | 0.05 | 1.552 | 0.446 | 42.49 | 7.5 |
| 9.5 | 2.49 | 2.71 | 2.40 | -0.29 | 1.00 | 1.97 | 1.47 | -0.04 | 1.654 | 0.448 | 43.17 | 8.7 |
| 9.6 | 2.42 | 1.88 | 2.25 | -0.11 | 0.96 | 1.85 | 1.65 | 0.00 | 1.554 | 0.479 | 46.58 | 8.2 |
| 9.7 | 2.52 | 1.86 | 2.32 | -0.13 | 0.97 | 1.57 | 1.61 | 0.06 | 1.559 | 0.444 | 43.64 | 7.8 |
| 9.8 | 2.83 | 2.21 | 2.44 | -0.17 | 0.99 | 1.11 | 1.38 | 0.01 | 1.619 | 0.358 | 35.54 | 7.4 |
| 9.9 | 2.74 | 2.16 | 2.43 | -0.14 | 1.02 | 1.40 | 1.50 | -0.09 | 1.614 | 0.404 | 40.58 | 7.8 |
| 10.0 | 3.00 | 2.17 | 2.65 | -0.05 | 1.15 | 1.31 | 1.47 | 0.00 | 1.662 | 0.394 | 39.96 | 8.3 |
| 10.1 | 3.00 | 2.30 | 2.84 | -0.18 | 1.37 | 1.27 | 1.92 | 0.03 | 1.706 | 0.445 | 45.56 | 9.3 |
| 10.2 | 2.83 | 2.40 | 2.39 | -0.10 | 1.30 | 1.16 | 1.82 | 0.02 | 1.651 | 0.433 | 44.72 | 8.6 |
| 10.3 | 3.12 | 2.69 | 2.61 | -0.01 | 1.40 | 1.22 | 1.62 | 0.11 | 1.725 | 0.410 | 42.83 | 9.2 |
| 10.4 | 3.13 | 2.77 | 2.79 | -0.14 | 1.82 | 1.63 | 2.31 | 0.33 | 1.785 | 0.537 | 56.60 | 11.4 |
| 10.5 | 2.86 | 2.71 | 2.12 | -0.53 | 1.83 | 1.73 | 2.08 | 0.09 | 1.695 | 0.555 | 59.10 | 10.8 |
| 10.6 | 2.58 | 2.26 | 2.13 | -0.38 | 1.72 | 1.72 | 1.89 | -0.26 | 1.620 | 0.549 | 58.96 | 9.6 |
| 10.7 | 2.86 | 2.63 | 2.59 | -0.15 | 1.78 | 1.68 | 1.94 | -0.29 | 1.722 | 0.523 | 56.72 | 10.3 |
| 10.8 | 2.77 | 2.32 | 2.21 | -0.03 | 1.84 | 1.82 | 2.19 | -0.22 | 1.666 | 0.585 | 64.09 | 10.6 |
| 10.9 | 2.88 | 2.49 | 2.29 | 0.04 | 1.83 | 1.61 | 1.88 | -0.08 | 1.683 | 0.528 | 58.31 | 10.0 |
| 11.0 | 2.83 | 2.63 | 2.36 | 0.08 | 2.12 | 1.95 | 2.26 | -0.09 | 1.726 | 0.611 | 68.12 | 11.6 |
| 11.1 | 3.12 | 2.68 | 2.52 | 0.02 | 2.25 | 1.92 | 2.23 | 0.02 | 1.771 | 0.602 | 67.72 | 11.9 |
| 11.2 | 2.46 | 2.66 | 2.19 | 0.00 | 2.40 | 2.21 | 2.44 | 0.04 | 1.706 | 0.689 | 78.20 | 12.5 |
| 11.3 | 2.76 | 2.50 | 2.37 | -0.04 | 2.27 | 2.38 | 2.49 | 0.03 | 1.737 | 0.685 | 78.47 | 12.8 |
| 11.4 | 2.36 | 2.23 | 1.80 | 0.02 | 2.33 | 1.96 | 2.33 | 0.11 | 1.612 | 0.683 | 78.96 | 11.6 |
| 11.5 | 2.62 | 2.49 | 2.05 | -0.21 | 2.38 | 2.13 | 2.39 | 0.17 | 1.688 | 0.681 | 79.37 | 12.3 |
| 11.6 | 2.12 | 2.15 | 1.52 | -0.36 | 2.39 | 2.27 | 2.36 | -0.01 | 1.576 | 0.742 | 87.21 | 12.5 |
| 11.7 | 2.30 | 2.29 | 1.60 | -0.11 | 2.34 | 2.14 | 2.00 | -0.13 | 1.588 | 0.680 | 80.58 | 11.4 |
| 11.8 | 2.23 | 2.34 | 1.87 | -0.11 | 2.66 | 2.55 | 2.19 | 0.01 | 1.645 | 0.749 | 89.57 | 12.9 |
| 11.9 | 2.06 | 2.14 | 1.76 | -0.16 | 2.50 | 2.44 | 2.10 | -0.01 | 1.590 | 0.737 | 88.95 | 12.3 |
| 12.0 | 2.19 | 2.30 | 2.02 | -0.19 | 2.44 | 2.37 | 2.14 | -0.03 | 1.634 | 0.708 | 86.11 | 12.2 |
| 12.1 | 1.86 | 2.02 | 2.02 | -0.22 | 2.83 | 2.46 | 2.37 | -0.15 | 1.611 | 0.793 | 97.25 | 13.5 |
| 12.2 | 1.61 | 1.93 | 1.68 | -0.11 | 2.49 | 2.48 | 2.40 | -0.17 | 1.540 | 0.797 | 98.49 | 13.1 |
| 12.3 | 1.36 | 1.96 | 1.55 | -0.08 | 2.21 | 2.33 | 2.38 | -0.20 | 1.491 | 0.774 | 96.44 | 12.4 |
| 12.4 | 1.68 | 2.16 | 1.51 | -0.03 | 2.04 | 2.61 | 2.43 | -0.07 | 1.539 | 0.767 | 96.33 | 12.5 |
| 12.5 | 1.80 | 1.55 | 1.58 | -0.16 | 2.14 | 2.76 | 2.01 | -0.03 | 1.495 | 0.770 | 97.54 | 12.3 |
| 12.6 | 1.86 | 1.47 | 1.86 | -0.10 | 2.18 | 2.45 | 2.10 | -0.20 | 1.510 | 0.743 | 94.85 | 11.9 |
| 12.7 | 1.99 | 1.75 | 2.30 | -0.22 | 2.56 | 2.48 | 2.71 | -0.28 | 1.627 | 0.795 | 102.28 | 13.6 |
| 12.8 | 1.24 | 1.23 | 0.80 | 0.11 | 2.46 | 2.43 | 2.49 | -0.08 | 1.374 | 0.894 | 115.99 | 14.7 |
| 12.9 | 1.47 | 2.06 | 1.43 | -0.04 | 2.33 | 2.44 | 2.38 | -0.10 | 1.509 | 0.789 | 103.20 | 12.9 |
| 13.0 | 1.47 | 1.57 | 1.43 | 0.06 | 2.14 | 2.96 | 2.30 | -0.06 | 1.479 | 0.833 | 109.79 | 13.4 |
| 13.1 | 1.49 | 1.29 | 1.20 | -0.03 | 2.21 | 2.92 | 2.50 | -0.17 | 1.448 | 0.877 | 116.51 | 14.3 |
| 13.2 | 1.38 | 0.61 | 1.02 | 0.11 | 1.89 | 2.22 | 2.09 | 0.02 | 1.285 | 0.805 | 107.69 | 12.7 |
| 13.3 | 1.62 | 1.06 | 1.08 | -0.10 | 2.14 | 2.34 | 2.30 | 0.05 | 1.386 | 0.816 | 109.99 | 13.0 |
| 13.4 | 1.28 | 0.81 | 0.89 | -0.09 | 2.35 | 2.50 | 2.25 | 0.07 | 1.334 | 0.886 | 120.35 | 14.5 |
| 13.5 | 1.49 | 0.99 | 1.08 | -0.28 | 1.81 | 1.98 | 1.87 | 0.02 | 1.306 | 0.721 | 98.66 | 10.8 |
| 13.6 | 1.66 | 1.03 | 1.19 | -0.18 | 2.18 | 2.40 | 2.18 | -0.18 | 1.395 | 0.808 | 111.35 | 12.8 |
| 13.7 | 1.58 | 0.85 | 1.07 | -0.15 | 1.96 | 1.94 | 1.90 | -0.10 | 1.309 | 0.739 | 102.64 | 11.2 |
| 13.8 | 1.25 | 0.79 | 1.07 | -0.24 | 2.28 | 2.12 | 2.13 | -0.15 | 1.313 | 0.830 | 116.05 | 13.2 |
| 13.9 | 1.35 | 0.90 | 0.82 | -0.18 | 2.12 | 2.03 | 2.20 | -0.29 | 1.299 | 0.815 | 114.79 | 12.8 |
| 14.0 | 1.41 | 0.75 | 0.84 | -0.13 | 2.15 | 1.96 | 1.88 | -0.29 | 1.272 | 0.786 | 111.51 | 12.2 |
| 14.1 | 1.24 | 0.83 | 0.82 | -0.02 | 1.94 | 1.66 | 1.70 | -0.26 | 1.221 | 0.724 | 103.53 | 10.6 |
| 14.2 | 1.28 | 0.97 | 0.91 | -0.02 | 1.93 | 1.71 | 1.73 | -0.29 | 1.252 | 0.716 | 103.02 | 10.3 |
| 14.3 | 1.40 | 1.02 | 0.96 | 0.08 | 2.20 | 1.87 | 1.85 | -0.32 | 1.303 | 0.757 | 109.78 | 11.3 |
| 14.4 | 1.29 | 0.89 | 0.87 | 0.11 | 2.26 | 1.82 | 1.72 | -0.26 | 1.265 | 0.764 | 111.52 | 11.4 |
| 14.5 | 1.16 | 1.04 | 1.02 | 0.05 | 2.03 | 1.84 | 1.64 | -0.14 | 1.265 | 0.725 | 106.61 | 10.5 |
| 14.6 | 1.22 | 0.98 | 1.03 | 0.00 | 2.10 | 1.89 | 1.77 | -0.25 | 1.280 | 0.750 | 111.05 | 11.1 |
| 14.7 | 1.50 | 0.86 | 1.09 | 0.15 | 2.12 | 1.81 | 1.77 | -0.22 | 1.299 | 0.731 | 108.92 | 10.8 |
| 14.8 | 1.04 | 0.94 | 1.02 | 0.10 | 2.28 | 1.67 | 1.68 | -0.11 | 1.250 | 0.751 | 112.65 | 11.1 |
| 15.0 | 1.22 | 1.11 | 0.99 | 0.08 | 2.04 | 1.66 | 1.66 | -0.20 | 1.266 | 0.705 | 107.15 | 10.1 |
| 15.5 | 0.76 | 0.83 | 0.95 | 0.28 | 2.04 | 1.81 | 1.66 | -0.20 | 1.198 | 0.766 | 120.40 | 11.7 |
| 16.0 | 0.55 | 0.65 | 0.70 | 0.16 | 2.02 | 1.70 | 1.82 | 0.00 | 1.138 | 0.811 | 131.51 | 13.0 |
| 16.5 | 0.50 | 0.59 | 0.70 | 0.00 | 2.04 | 1.84 | 1.80 | 0.00 | 1.136 | 0.832 | 139.12 | 13.5 |
| 17.0 | 0.45 | 0.63 | 0.61 | -0.01 | 1.74 | 1.61 | 1.77 | -0.09 | 1.085 | 0.785 | 135.24 | 12.6 |
| 17.5 | 0.52 | 0.76 | 0.57 | 0.05 | 1.85 | 1.64 | 1.79 | -0.08 | 1.114 | 0.790 | 140.15 | 12.5 |
| 18.0 | 0.22 | 0.58 | 0.49 | 0.14 | 1.59 | 1.68 | 1.54 | 0.00 | 1.023 | 0.785 | 143.17 | 13.3 |
| 18.5 | 0.28 | 0.45 | 0.38 | 0.11 | 1.52 | 1.67 | 1.77 | 0.01 | 1.016 | 0.814 | 152.56 | 14.1 |
| 19.0 | 0.31 | 0.30 | 0.25 | 0.11 | 1.41 | 1.52 | 1.64 | 0.07 | 0.958 | 0.795 | 153.15 | 14.2 |
| 19.5 | 0.23 | 0.34 | 0.28 | 0.03 | 1.33 | 1.53 | 1.44 | 0.07 | 0.933 | 0.767 | 151.58 | 13.8 |
| 20.0 | 0.13 | 0.18 | 0.14 | -0.02 | 1.27 | 1.50 | 1.39 | 0.02 | 0.879 | 0.789 | 159.94 | 15.4 |
| 20.5 | 0.21 | 0.01 | 0.10 | 0.03 | 1.19 | 1.37 | 1.29 | 0.00 | 0.835 | 0.767 | 159.42 | 15.5 |
| 21.0 | 0.07 | -0.01 | -0.12 | -0.01 | 1.05 | 1.15 | 1.02 | -0.01 | 0.725 | 0.739 | 157.36 | 17.8 |
| 21.5 | 0.18 | 0.01 | 0.07 | 0.03 | 0.96 | 0.96 | 0.92 | 0.03 | 0.719 | 0.658 | 143.35 | 15.2 |
| 22.0 | 0.12 | 0.03 | 0.13 | 0.02 | 0.90 | 0.82 | 0.83 | 0.03 | 0.689 | 0.617 | 137.54 | 14.8 |
| 22.5 | 0.10 | 0.14 | 0.12 | 0.00 | 0.79 | 0.74 | 0.78 | 0.06 | 0.671 | 0.575 | 131.02 | 14.0 |
| 23.0 | 0.19 | 0.13 | 0.20 | 0.00 | 0.66 | 0.64 | 0.64 | 0.05 | 0.649 | 0.497 | 115.81 | 12.5 |
| 23.5 | 0.21 | 0.12 | 0.20 | -0.01 | 0.59 | 0.59 | 0.55 | 0.04 | 0.627 | 0.462 | 110.08 | 12.4 |
| 24.0 | 0.24 | 0.22 | 0.24 | -0.04 | 0.59 | 0.50 | 0.57 | 0.03 | 0.647 | 0.429 | 104.37 | 10.7 |
| 24.5 | 0.24 | 0.26 | 0.23 | -0.03 | 0.54 | 0.51 | 0.51 | 0.00 | 0.640 | 0.407 | 101.10 | 10.4 |
| 25.0 | 0.30 | 0.32 | 0.31 | 0.00 | 0.58 | 0.55 | 0.57 | 0.01 | 0.691 | 0.409 | 103.63 | 8.7 |

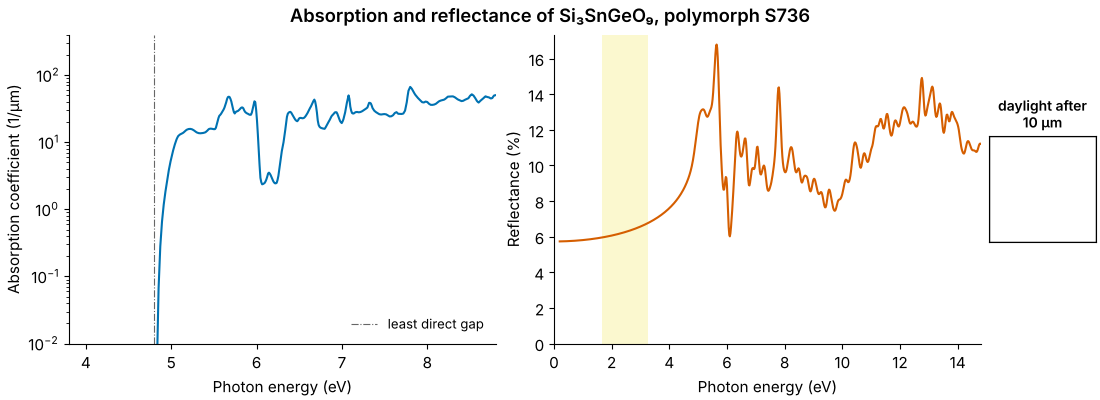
The absorption coefficient of the mean permittivity (left), and the reflectance face on as a mean over polarisations, smoothed by 0.05 eV (middle), moved up by 0.78 eV to HSE06's gap. Yellow marks the visible range. The square is the colour of daylight after 10 µm of the crystal, with no loss to reflection.

Daylight that has passed 10 µm of the crystal has the CIELAB coordinates L* 100, a* 0, b* 0, which is colourless. With no shift it has L* 100, a* 0, b* 0, which is colourless. Daylight and the eye are the CIE's standards, D65 and the observer of 1931.

These are the most prominent peaks of the mean ε₂ between bands below 15 eV, after smoothing by 0.1 eV. The shares are those of the transitions within 0.25 eV of each, by the shells on which they start and end.

| Energy (eV) | ε₂ | Largest shares |
| --- | --- | --- |
| 5.68 | 2.09 | O p → Sn p 19%, O p → O p 12% and O p → O s 9% |
| 6.60 | 1.46 | O p → Sn p 28%, O p → O p 15% and Sn s → Sn p 9% |
| 7.12 | 1.49 | O p → Sn p 27%, O p → O p 18% and O p → Ge s 9% |
| 7.82 | 2.03 | O p → Sn p 26%, O p → O p 19% and O p → O s 10% |
| 12.74 | 2.51 | O p → O p 30%, O p → Si p 13% and O p → Ge p 10% |

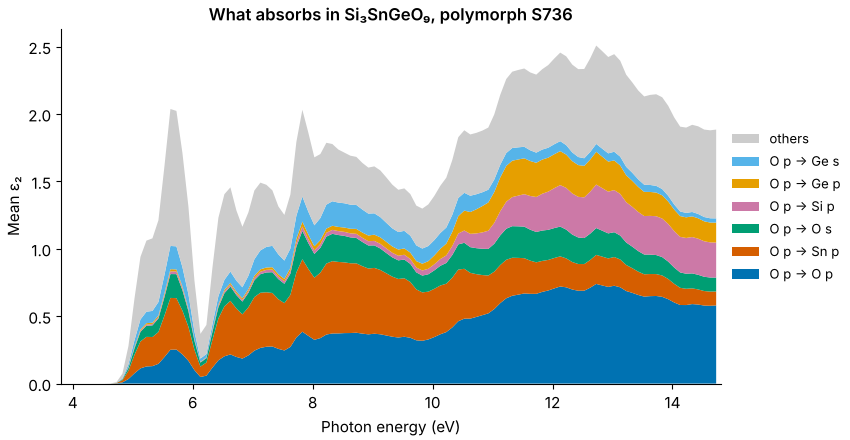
The mean ε₂, moved up by 0.78 eV to HSE06's gap, smoothed by 0.1 eV and split by the shells on which its transitions start and end. The shares are those at the coarser mesh's points, by the states' weights in the atoms' spheres.

#### Energy loss and films

A fast electron loses energy in proportion to −Im(1/ε), which peaks at a plasmon, where ε₁ passes through zero. A peak at which ε₁ stays far from zero comes from transitions between bands, and the main plasmon can lie above the range shown. Local fields, which are left out, move such peaks, and transitions above 30 eV count here only by their static part. The curve is highest near the end of its range, and isn't reliable there, since local fields can damp such a rise strongly and the calculated bands are running out.

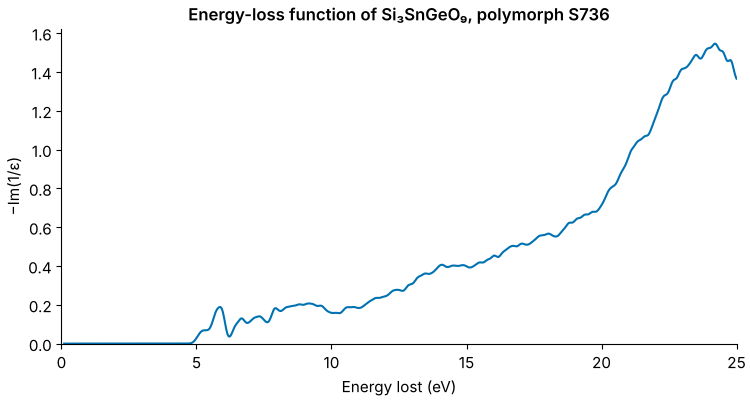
The loss function of the mean permittivity, as fast electrons would see it at small angles, moved up by 0.78 eV to HSE06's gap, smoothed by 0.1 eV.

| Peak (eV) | −Im(1/ε) | ε₁ there | ε₂ there |
| --- | --- | --- | --- |
| 24.20 | 1.55 | 0.22 | 0.54 |

A free-standing film of thickness d passes the share |(1 − r²) e^(iδ) / (1 − r² e^(2iδ))|² of the light, with r = (√ε − 1)/(√ε + 1) and δ = 2π √ε d/λ. The table gives it in %, for the mean permittivity.

| Wavelength (nm) | 50 nm | 200 nm | 1000 nm |
| --- | --- | --- | --- |
| 193 | 25.5 | 0.6 | 0.0 |
| 248 | 65.3 | 23.2 | 0.3 |
| 355 | 75.7 | 98.7 | 81.2 |
| 405 | 77.9 | 81.7 | 80.2 |
| 486 | 81.7 | 80.3 | 95.9 |
| 589 | 85.8 | 96.1 | 80.8 |
| 656 | 87.9 | 100.0 | 99.7 |
| 1064 | 94.6 | 81.3 | 98.5 |
| 1550 | 97.3 | 80.3 | 97.2 |
| 2500 | 98.9 | 87.8 | 85.2 |

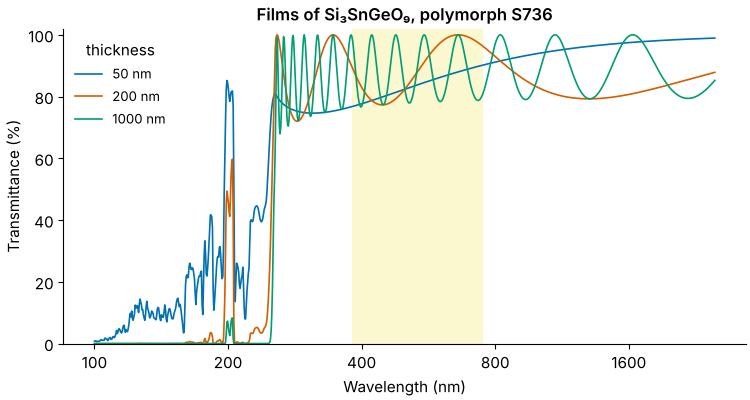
The transmittance of free-standing films of fine grains, with their interference fringes, moved up by 0.78 eV to HSE06's gap. Yellow marks the visible range.

#### Refractive index

Under the gap the principal indices are the roots of the tensor's eigenvalues, and the birefringence is the greatest less the least. The lattice's part, which lowers the index in the infrared, is left out.

| Wavelength (nm) | Least | Middle | Greatest | Mean | Birefringence |
| --- | --- | --- | --- | --- | --- |
| 355 | 1.702 | 1.715 | 1.736 | 1.718 | 0.034 |
| 405 | 1.679 | 1.691 | 1.707 | 1.692 | 0.028 |
| 486 | 1.658 | 1.670 | 1.683 | 1.670 | 0.025 |
| 589 | 1.644 | 1.657 | 1.668 | 1.656 | 0.024 |
| 656 | 1.639 | 1.651 | 1.662 | 1.651 | 0.023 |
| 1064 | 1.626 | 1.638 | 1.648 | 1.637 | 0.022 |
| 1550 | 1.622 | 1.634 | 1.644 | 1.633 | 0.022 |
| 2500 | 1.619 | 1.632 | 1.641 | 1.631 | 0.022 |
| 5000 | 1.618 | 1.631 | 1.640 | 1.630 | 0.022 |

The Abbe number is (n₅₈₉ − 1)/(n₄₈₆ − n₆₅₆) = 0.6561/0.01969 = 33. Infrared phonons and excitons, which are missing, would both lower it.

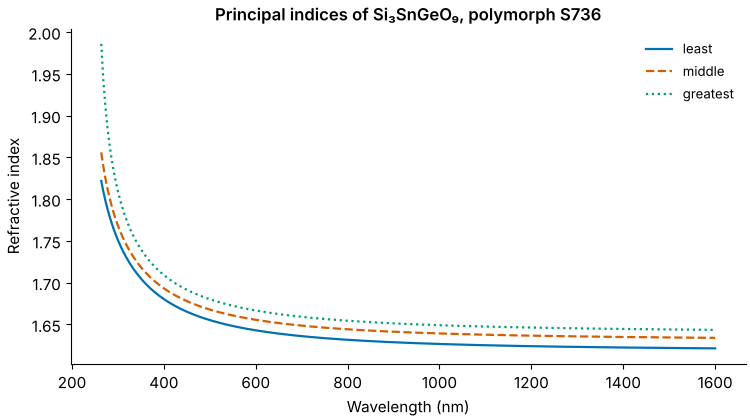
The three principal refractive indices where the crystal doesn't absorb by direct transitions, moved up by 0.78 eV to HSE06's gap. The lattice's part is left out.

Up to 3.60 eV the mean permittivity fits Sellmeier's form n² = 1.8625 + 0.7934 λ²/(λ² − 0.03414), with λ in µm, and misses by 2.6e-04 as a root mean square. From it come the group index, n − λ dn/dλ, and the dispersion of the group velocity, λ³/(2πc²) d²n/dλ². The lattice's part, which turns the dispersion negative in the infrared, is left out.

| Wavelength (nm) | Index | Group index | Dispersion (fs²/mm) |
| --- | --- | --- | --- |
| 355 | 1.718 | 1.953 | 643 |
| 405 | 1.692 | 1.848 | 442 |
| 486 | 1.670 | 1.764 | 292 |
| 589 | 1.656 | 1.714 | 206 |
| 656 | 1.651 | 1.696 | 173 |
| 1064 | 1.637 | 1.653 | 91 |
| 1550 | 1.633 | 1.640 | 60 |
| 2500 | 1.631 | 1.634 | 36 |

#### Excitons

The band structure's run gave the edges' curvatures along x, y and z, as inverse masses in units of the free electron's: 0.126, 0.199, 0.042 for holes and 1.344, 1.554, 1.344 for electrons. Their means are 0.122 and 1.414, so the reduced mass is μ = 1/(0.122 + 1.414) = 0.651. With the electronic permittivity ε = 2.66, the hydrogen model binds an exciton by 13.606 eV × μ/ε² = 1256 meV, at a radius of 0.529 Å × ε/μ = 2.2 Å. That radius is under 8 Å, the least at which the model is trusted here, so the number only says that the exciton is tightly bound.

#### Error bars

Each value was found again from the coarser mesh's spectrum, and with the gap raised by its own error bar. Its error bar is the root of the sum of the two changes' squares. That covers the sampling of the Brillouin zone alone. The last column has each value with r²SCAN+rVV10's own gap, and so shows how much it hangs on the functional. Neither covers excitons, local fields or the lattice's motion.

|  | Finer mesh | Coarser mesh | Gap raised by its error bar | ± | With no shift |
| --- | --- | --- | --- | --- | --- |
| Mean electronic permittivity after the shift | 2.656 | 2.654 | 2.656 | 0.001 | 2.790 |
| Least principal permittivity | 2.618 | 2.617 | 2.618 | 0.001 | 2.749 |
| Greatest principal permittivity | 2.690 | 2.689 | 2.690 | 0.001 | 2.829 |
| Mean index at 589 nm | 1.6561 | 1.6556 | 1.6561 | 0.0005 | 1.7078 |
| Birefringence at 589 nm without local fields | 0.0238 | 0.0238 | 0.0238 | 0.0000 | 0.0280 |
| Abbe number | 33.3 | 33.4 | 33.3 | 0.1 | 24.1 |
| Energy at which absorption first reaches 1 per µm (eV) | 4.906 | 4.905 | 4.906 | 0.001 | 4.135 |
| Absorption 0.5 eV above the least direct gap (1/µm) | 13.94 | 17.41 | 13.94 | 3.47 | 11.80 |
| Absorption 1 eV above the least direct gap (1/µm) | 30.78 | 24.70 | 30.78 | 6.07 | 26.45 |
| Reflectance at 589 nm (%) | 6.10 | 6.09 | 6.10 | 0.01 | 6.83 |

The error bar of HSE06's gaps is the 0.0001 eV between its two meshes, and covers the mesh alone.

#### Limits

The shift rests on HSE06. Another hybrid can give another gap, which the error bars don't cover.

The exciton's radius is too small for the hydrogen model, so its binding is only a rough size.

Local fields differ between the axes, so they can change the birefringence by far more than its error bar here. A self-consistent response to a field includes them, and this spectrum doesn't.

```

mean index at 589 nm: 1.685, not 1.656 (2% more)
local fields are still left out, and the other values, tables and pictures keep the first bands
wall time: 586 s on 16 CPU cores (AMD EPYC)
```

Further known sources of error: the limited number of empty bands.

## Carrier masses of Si3SnGeO9 (S736)

The bands are VASP's, in r²SCAN, with a Hubbard U where the polymorph has one.

The values are those of state S736, which stands for the polymorph.

### The bands

The cell, in Å, is the one relaxed in r²SCAN+rVV10, with 28 atoms. Tensors below are in its Cartesian frame, directions in square brackets are the nearest short multiples of its vectors, within 8°, and k-points are fractions of its reciprocal vectors.

```
    0.0000    -4.8695     0.0000
   -8.2300     0.0000    -0.0195
    3.9541     0.0000   -10.3742
```

The density was found in r²SCAN without spin–orbit coupling, in VASP, with plane waves to 500 eV on a 5×4×3 mesh. rVV10, which serves the forces, is left out.

VASP printed these iterations, with the energy, its change and the residuals:

```
       N       E                     dE             d eps       ncg     rms          rms(c)
DAV:   1    -0.307772454000E+03   -0.30777E+03   -0.50831E+00  8000   0.247E+01    0.500E+00
DAV:   2    -0.307829729158E+03   -0.57275E-01   -0.10015E+00  9536   0.772E+00    0.444E+00
DAV:   3    -0.307838962026E+03   -0.92329E-02   -0.28320E-01  9704   0.532E+00    0.824E-01
DAV:   4    -0.307826767893E+03    0.12194E-01   -0.60560E-02 10064   0.315E+00    0.391E-01
DAV:   5    -0.307827122356E+03   -0.35446E-03   -0.60133E-03  9792   0.537E-01    0.205E-01
DAV:   6    -0.307827108646E+03    0.13710E-04   -0.69006E-04  8392   0.266E-01    0.873E-02
DAV:   7    -0.307827063031E+03    0.45616E-04   -0.17979E-04  4944   0.144E-01    0.469E-02
DAV:   8    -0.307826988142E+03    0.74889E-04   -0.13441E-04  4952   0.137E-01    0.130E-02
DAV:   9    -0.307826979078E+03    0.90643E-05   -0.38569E-05  3976   0.973E-02    0.652E-03
DAV:  10    -0.307826967439E+03    0.11639E-04   -0.29157E-05  3840   0.109E-01    0.453E-03
DAV:  11    -0.307826974146E+03   -0.67077E-05   -0.29030E-05  3696   0.837E-02    0.195E-03
DAV:  12    -0.307826973455E+03    0.69165E-06   -0.20827E-05  3512   0.828E-02
   1 F= -.30782697E+03 E0= -.30782697E+03  d E =-.321437E-12
```

Transport needs the bands' slopes within a few kT of each edge, which a uniform mesh smooths over where a valley is narrow. So the levels were found on an 8×6×4 mesh, and its spacing was then halved, up to three times, wherever a band bends sharply near an edge. That gave 97 distinct k-points, 70 of them on the uniform mesh. 2 valence and 3 conduction bands come within 1.2 eV of the edges, and BoltzTraP2 fitted each by a Fourier series that reaches 85 Å in real space. The density, the levels and the fit took 754 s on 16 CPUs (AMD EPYC).

These are the levels in eV that VASP returned at those k-points, beginning with the nearest to either edge. V1 is the highest valence level and C1 the lowest conduction level.

| k | V2 | V1 | C1 | C2 | C3 |
| --- | --- | --- | --- | --- | --- |
| (0, 0, 0.5) | 0.9227 | 1.6825 | 5.7546 | 5.8902 | 7.3463 |
| (0, 0, 0.375) | 0.9064 | 1.6816 | 5.7823 | 5.9037 | 7.2212 |
| (0, 0.083, 0.5) | 0.9235 | 1.6808 | 5.7751 | 5.9028 | 7.2320 |
| (0, 0.083, 0.375) | 0.9206 | 1.6802 | 5.7920 | 5.9045 | 7.1638 |
| (0, 0.083, −0.375) | 0.8968 | 1.6797 | 5.8087 | 5.9310 | 7.1423 |
| (0, 0, 0.25) | 0.8667 | 1.6795 | 5.8432 | 5.9541 | 7.0111 |
| (0, 0.083, 0.25) | 0.8898 | 1.6783 | 5.8522 | 5.9373 | 7.0105 |
| (0.062, 0, 0.5) | 0.9485 | 1.6778 | 5.7919 | 5.9076 | 7.3341 |
| (0, 0.083, −0.25) | 0.8552 | 1.6776 | 5.8614 | 6.0009 | 6.9431 |
| (0, 0, 0.125) | 0.8259 | 1.6775 | 5.8853 | 6.0510 | 6.8118 |
| (0.062, 0, 0.375) | 0.9336 | 1.6770 | 5.8172 | 5.9224 | 7.2201 |
| (0, 0, 0) | 0.8087 | 1.6766 | 5.8982 | 6.1123 | 6.7184 |
| (0, 0.083, 0.125) | 0.8481 | 1.6763 | 5.8978 | 6.0263 | 6.8324 |
| (0.062, 0.083, 0.5) | 0.9491 | 1.6762 | 5.8106 | 5.9214 | 7.2240 |
| (0, 0.167, 0.5) | 0.9264 | 1.6760 | 5.8302 | 5.9418 | 7.0764 |
| (0, 0.167, 0.375) | 0.9350 | 1.6757 | 5.8398 | 5.9304 | 7.0512 |
| (0.062, 0.083, 0.375) | 0.9467 | 1.6756 | 5.8277 | 5.9217 | 7.1640 |
| (0.062, 0.083, −0.375) | 0.9243 | 1.6751 | 5.8391 | 5.9535 | 7.1366 |
| (0, 0.167, −0.375) | 0.8955 | 1.6750 | 5.8595 | 5.9881 | 6.9950 |
| (0.062, 0, 0.25) | 0.8969 | 1.6750 | 5.8692 | 5.9782 | 7.0185 |
| (0, 0.167, 0.25) | 0.9167 | 1.6743 | 5.8933 | 5.9491 | 6.9503 |
| (0.062, 0.083, 0.25) | 0.9184 | 1.6738 | 5.8813 | 5.9576 | 7.0185 |
| (0, 0.167, −0.25) | 0.8599 | 1.6730 | 5.9007 | 6.0704 | 6.8397 |
| (0.062, 0.083, −0.25) | 0.8859 | 1.6730 | 5.8832 | 6.0283 | 6.9479 |
| (0.062, 0, 0.125) | 0.8594 | 1.6729 | 5.9039 | 6.0779 | 6.8262 |
| (0.062, 0.083, 0.125) | 0.8800 | 1.6718 | 5.9171 | 6.0519 | 6.8468 |
| (0.062, 0.167, 0.5) | 0.9514 | 1.6715 | 5.8599 | 5.9643 | 7.0694 |
| (0, 0.167, 0) | 0.8501 | 1.6712 | 5.9451 | 6.1307 | 6.6983 |
| (0.062, 0.167, 0.375) | 0.9599 | 1.6712 | 5.8721 | 5.9492 | 7.0500 |
| (0.062, 0.167, −0.375) | 0.9226 | 1.6703 | 5.8831 | 6.0150 | 6.9898 |
| (0, 0.25, 0.5) | 0.9319 | 1.6694 | 5.9019 | 6.0086 | 6.9201 |
| (0, 0.25, 0.375) | 0.9469 | 1.6693 | 5.9129 | 5.9825 | 6.9186 |
| (0.125, 0, 0.5) | 1.0188 | 1.6649 | 5.8971 | 5.9590 | 7.2925 |
| (0.062, 0.25, 0.5) | 0.9560 | 1.6649 | 5.9235 | 6.0361 | 6.9147 |
| (0.062, 0.25, 0.375) | 0.9705 | 1.6648 | 5.9363 | 6.0070 | 6.9169 |
| (0, 0.333, 0.5) | 0.9393 | 1.6627 | 5.9720 | 6.0930 | 6.7810 |
| (0.125, 0, 0.25) | 0.9774 | 1.6621 | 5.9372 | 6.0532 | 7.0339 |
| (0, 0.333, 0.25) | 0.9563 | 1.6617 | 6.0256 | 6.0629 | 6.7469 |
| (0, 0.333, −0.25) | 0.9071 | 1.6606 | 6.0195 | 6.2103 | 6.6446 |
| (0, 0.333, 0) | 0.9243 | 1.6596 | 6.0641 | 6.1955 | 6.6091 |
| (0.125, 0, 0) | 0.9353 | 1.6594 | 5.9645 | 6.2111 | 6.7840 |
| (0.125, 0.167, 0.5) | 1.0196 | 1.6585 | 5.9351 | 6.0373 | 7.0471 |
| (0.125, 0.167, 0.25) | 1.0153 | 1.6571 | 5.9918 | 6.0329 | 6.9703 |
| (0, 0.5, 0.5) | 0.9484 | 1.6558 | 6.0518 | 6.1935 | 6.6402 |
| (0.125, 0.167, −0.25) | 0.9699 | 1.6556 | 5.9696 | 6.1811 | 6.8499 |
| (0, 0.5, 0.25) | 0.9532 | 1.6546 | 6.0949 | 6.2207 | 6.5869 |
| (0.125, 0.167, 0) | 0.9656 | 1.6542 | 6.0060 | 6.2195 | 6.7587 |
| (0, 0.5, 0) | 0.9577 | 1.6534 | 6.1553 | 6.2382 | 6.5328 |
| (0.125, 0.333, 0.5) | 1.0259 | 1.6453 | 6.0324 | 6.2035 | 6.7706 |
| (0.125, 0.333, 0.25) | 1.0434 | 1.6450 | 6.0714 | 6.1697 | 6.7638 |
| (0.125, 0.333, −0.25) | 1.0033 | 1.6436 | 6.0712 | 6.3009 | 6.6654 |
| (0.125, 0.333, 0) | 1.0210 | 1.6432 | 6.1101 | 6.2632 | 6.6648 |
| (0.125, 0.5, 0.5) | 1.0311 | 1.6385 | 6.1053 | 6.2840 | 6.6487 |
| (0.125, 0.5, 0.25) | 1.0389 | 1.6380 | 6.1402 | 6.2954 | 6.6181 |
| (0.125, 0.5, 0) | 1.0464 | 1.6375 | 6.1904 | 6.2893 | 6.5945 |
| (0.25, 0, 0.5) | 1.2241 | 1.6235 | 6.1458 | 6.2249 | 7.1336 |
| (0.25, 0, 0.25) | 1.2035 | 1.6212 | 6.1375 | 6.3185 | 7.0257 |
| (0.25, 0, 0) | 1.1829 | 1.6189 | 6.1413 | 6.4239 | 6.9024 |
| (0.25, 0.167, 0.5) | 1.2205 | 1.6172 | 6.1275 | 6.3172 | 6.9726 |
| (0.25, 0.167, 0.25) | 1.2223 | 1.6168 | 6.1592 | 6.2950 | 6.9835 |
| (0.25, 0.167, −0.25) | 1.1948 | 1.6145 | 6.1354 | 6.4214 | 6.8725 |
| (0.25, 0.167, 0) | 1.1966 | 1.6141 | 6.1608 | 6.4036 | 6.8846 |
| (0.25, 0.333, 0.25) | 1.2316 | 1.6053 | 6.1839 | 6.3671 | 6.8448 |
| (0.25, 0.333, 0) | 1.2222 | 1.6042 | 6.2108 | 6.3787 | 6.8374 |
| (0.25, 0.333, 0.5) | 1.2159 | 1.6039 | 6.1615 | 6.4107 | 6.8147 |
| (0.25, 0.333, −0.25) | 1.2064 | 1.6028 | 6.1852 | 6.4272 | 6.8058 |
| (0.25, 0.5, 0) | 1.2341 | 1.5991 | 6.2551 | 6.3545 | 6.8153 |
| (0.25, 0.5, 0.25) | 1.2245 | 1.5980 | 6.2262 | 6.3810 | 6.8036 |
| (0.25, 0.5, 0.5) | 1.2148 | 1.5968 | 6.2071 | 6.3945 | 6.7977 |
| (0.375, 0, 0.5) | 1.4122 | 1.5790 | 6.3725 | 6.4813 | 7.0468 |
| (0.375, 0, 0.25) | 1.4035 | 1.5769 | 6.3601 | 6.5156 | 7.0194 |
| (0.375, 0, 0) | 1.3947 | 1.5748 | 6.3526 | 6.5461 | 6.9940 |
| (0.375, 0.167, 0.25) | 1.4092 | 1.5733 | 6.3353 | 6.4660 | 7.0545 |
| (0.375, 0.167, 0.5) | 1.4060 | 1.5723 | 6.3177 | 6.4907 | 7.0296 |
| (0.375, 0.167, 0) | 1.3975 | 1.5703 | 6.3289 | 6.4874 | 7.0441 |
| (0.375, 0.167, −0.25) | 1.3942 | 1.5693 | 6.3141 | 6.5089 | 7.0200 |
| (0.375, 0.333, 0.25) | 1.4058 | 1.5620 | 6.2841 | 6.4086 | 7.1057 |
| (0.375, 0.333, 0) | 1.4028 | 1.5614 | 6.2947 | 6.3973 | 7.1225 |
| (0.375, 0.333, 0.5) | 1.3945 | 1.5582 | 6.2720 | 6.4201 | 7.0988 |
| (0.375, 0.333, −0.25) | 1.3914 | 1.5575 | 6.2809 | 6.4103 | 7.1156 |
| (0.375, 0.5, 0) | 1.4053 | 1.5570 | 6.2893 | 6.3522 | 7.1580 |
| (0.375, 0.5, 0.25) | 1.3972 | 1.5539 | 6.2768 | 6.3613 | 7.1539 |
| (0.375, 0.5, 0.5) | 1.3891 | 1.5506 | 6.2682 | 6.3655 | 7.1523 |
| (0.5, 0, 0.5) | 1.5235 | 1.5235 | 6.5050 | 6.5050 | 7.1711 |
| (0.5, 0, 0.25) | 1.5200 | 1.5200 | 6.5013 | 6.5013 | 7.1708 |
| (0.5, 0.167, 0.25) | 1.5191 | 1.5191 | 6.4441 | 6.4441 | 7.2536 |
| (0.5, 0.167, 0.5) | 1.5166 | 1.5166 | 6.4428 | 6.4428 | 7.2572 |
| (0.5, 0, 0) | 1.5165 | 1.5165 | 6.4977 | 6.4977 | 7.1707 |
| (0.5, 0.167, 0) | 1.5138 | 1.5138 | 6.4392 | 6.4392 | 7.2561 |
| (0.5, 0.167, −0.25) | 1.5114 | 1.5114 | 6.4378 | 6.4378 | 7.2596 |
| (0.5, 0.333, 0.25) | 1.5096 | 1.5096 | 6.3523 | 6.3523 | 7.3921 |
| (0.5, 0.333, 0) | 1.5087 | 1.5087 | 6.3509 | 6.3510 | 7.3935 |
| (0.5, 0.5, 0) | 1.5062 | 1.5062 | 6.3152 | 6.3152 | 7.4511 |
| (0.5, 0.333, 0.5) | 1.5025 | 1.5025 | 6.3478 | 6.3478 | 7.3991 |
| (0.5, 0.333, −0.25) | 1.5015 | 1.5015 | 6.3465 | 6.3465 | 7.3999 |
| (0.5, 0.5, 0.25) | 1.5007 | 1.5007 | 6.3122 | 6.3122 | 7.4551 |
| (0.5, 0.5, 0.5) | 1.4952 | 1.4952 | 6.3091 | 6.3091 | 7.4597 |

BoltzTraP2 returned 1.6825 eV for the valence band's top and 5.7548 eV for the conduction band's bottom. Their difference is a gap of 4.072 eV, against 4.024 eV in the run that relaxed the cell, which had rVV10 and other settings. A semilocal gap is too narrow, and a hybrid functional widens it by mixing in exact exchange. In separate runs in our DFT code, the dielectric-dependent hybrid of r²SCAN made this state's gap 2.472 eV wider than r²SCAN did, so for transport the two sides were moved that much further apart. That matters only for carriers that heat excites across it, and leaves the masses as they are.

A series can swing between its points, so 24 further k-points beside the edges were calculated and kept out of the fit:

| k | V1 calculated | V1 fitted | C1 calculated | C1 fitted |
| --- | --- | --- | --- | --- |
| (−0.004, 0.007, 0.018) | 1.6766 | 1.6766 | 5.8981 | 5.8981 |
| (0.02, −0.019, 0.013) | 1.6761 | 1.6761 | 5.9004 | 5.9003 |
| (0.012, 0.047, −0.048) | 1.6761 | 1.6760 | 5.9008 | 5.9006 |
| (0.051, −0.038, −0.088) | 1.6738 | 1.6738 | 5.9065 | 5.9063 |
| (−0.004, 0.007, 0.268) | 1.6799 | 1.6798 | 5.8344 | 5.8344 |
| (0.02, −0.019, 0.263) | 1.6792 | 1.6791 | 5.8419 | 5.8420 |
| (0.012, 0.047, 0.202) | 1.6782 | 1.6782 | 5.8671 | 5.8665 |
| (0.051, −0.038, 0.162) | 1.6745 | 1.6744 | 5.8921 | 5.8922 |
| (−0.004, 0.007, −0.482) | 1.6824 | 1.6824 | 5.7556 | 5.7556 |
| (0.02, −0.019, −0.487) | 1.6819 | 1.6819 | 5.7594 | 5.7592 |
| (0.012, 0.047, 0.452) | 1.6817 | 1.6817 | 5.7644 | 5.7639 |
| (0.051, −0.038, 0.412) | 1.6785 | 1.6785 | 5.7999 | 5.7999 |
| (−0.004, 0.174, 0.268) | 1.6741 | 1.6741 | 5.8895 | 5.8899 |
| (0.02, 0.148, 0.263) | 1.6752 | 1.6752 | 5.8775 | 5.8783 |
| (0.012, 0.214, 0.202) | 1.6701 | 1.6702 | 5.9513 | 5.9458 |
| (0.051, 0.129, 0.162) | 1.6720 | 1.6720 | 5.9210 | 5.9208 |
| (−0.004, 0.174, −0.482) | 1.6754 | 1.6754 | 5.8384 | 5.8384 |
| (0.02, 0.148, −0.487) | 1.6768 | 1.6768 | 5.8204 | 5.8204 |
| (0.012, 0.214, 0.452) | 1.6724 | 1.6723 | 5.8700 | 5.8699 |
| (0.051, 0.129, 0.412) | 1.6753 | 1.6753 | 5.8280 | 5.8278 |
| (0.121, 0.007, −0.482) | 1.6658 | 1.6659 | 5.8899 | 5.8903 |
| (0.145, −0.019, −0.487) | 1.6593 | 1.6589 | 5.9421 | 5.9368 |
| (0.137, 0.047, 0.452) | 1.6609 | 1.6607 | 5.9299 | 5.9262 |
| (0.176, −0.038, 0.412) | 1.6486 | 1.6473 | 6.0007 | 5.9995 |

Over all the bands, weighted by how near each level is to its edge, the root mean square miss is 0.8 meV. The series doesn't overshoot the calculated edges.

### Valleys and band edges

A valley is a minimum of a band's distance from the gap. Minima with a barrier of under 15 meV between them count as one valley, which is placed at a point of symmetry if it holds one, and its depth is that of its lowest point. These lie within 0.3 eV of their edge. Copies are those that symmetry makes, less any that are joined in that way, and more copies or bands hold more carriers at the same energy.

| Carriers | k | Depth (eV) | Copies | Bands |
| --- | --- | --- | --- | --- |
| holes | (0, 0, 0.5) | 0.000 | 1 | 1 |
| holes | (0.5, 0, 0.5) | 0.159 | 1 | 1 |
| electrons | (0, 0, 0.5) | 0.000 | 1 | 1 |
| electrons | (0, 0, 0.5) | 0.136 | 1 | 1 |

The highest valence band is 0.19 eV wide among the calculated points, and the lowest conduction band 0.75 eV.

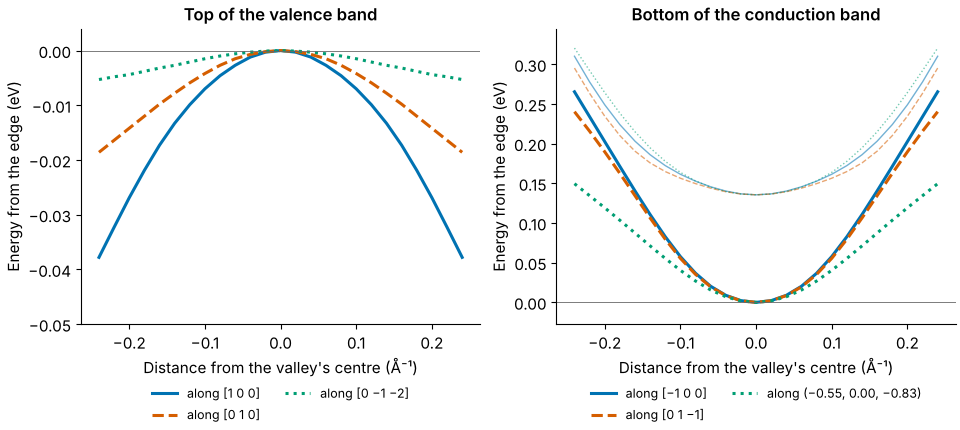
The interpolated bands of Si3SnGeO9 (S736) near each edge, in r²SCAN, along the three principal axes of that side's conductivity. Thick lines are the band at the edge, and thin ones any of the next three that come into view. The two panels have their own scales.

The band at the holes' edge, in eV from that edge, through k = (0, 0, 0.5):

| Distance (Å⁻¹) | Along [1 0 0] | Along [0 1 0] | Along [0 −1 −2] |
| --- | --- | --- | --- |
| −0.24 | −0.0378 | −0.0186 | −0.0053 |
| −0.22 | −0.0323 | −0.0164 | −0.0048 |
| −0.20 | −0.0269 | −0.0142 | −0.0044 |
| −0.18 | −0.0219 | −0.0120 | −0.0038 |
| −0.16 | −0.0173 | −0.0098 | −0.0032 |
| −0.14 | −0.0133 | −0.0078 | −0.0027 |
| −0.12 | −0.0099 | −0.0059 | −0.0021 |
| −0.10 | −0.0070 | −0.0042 | −0.0015 |
| −0.08 | −0.0046 | −0.0027 | −0.0010 |
| −0.06 | −0.0027 | −0.0015 | −0.0006 |
| −0.04 | −0.0012 | −0.0007 | −0.0003 |
| −0.02 | −0.0003 | −0.0002 | −0.0001 |
| 0.00 | 0.0000 | 0.0000 | 0.0000 |
| 0.02 | −0.0003 | −0.0002 | −0.0001 |
| 0.04 | −0.0012 | −0.0007 | −0.0003 |
| 0.06 | −0.0027 | −0.0015 | −0.0006 |
| 0.08 | −0.0046 | −0.0027 | −0.0010 |
| 0.10 | −0.0070 | −0.0042 | −0.0015 |
| 0.12 | −0.0099 | −0.0059 | −0.0021 |
| 0.14 | −0.0133 | −0.0078 | −0.0027 |
| 0.16 | −0.0173 | −0.0098 | −0.0032 |
| 0.18 | −0.0219 | −0.0120 | −0.0038 |
| 0.20 | −0.0269 | −0.0142 | −0.0044 |
| 0.22 | −0.0323 | −0.0164 | −0.0048 |
| 0.24 | −0.0378 | −0.0186 | −0.0053 |

Its rise is its mean move away from the gap at ±0.04 Å⁻¹, and a parabola has m/mₑ = 3.81 eV Å² × k² over that rise. These masses are the fitted series' at this one point, and the next section's average over all the warm carriers. A rise that is smaller than the fit's miss of 0.8 meV gives only a rough one.

| Along | Rise (meV) | Mass (mₑ) |
| --- | --- | --- |
| [1 0 0] | 1.20 | 5.1 |
| [0 1 0] | 0.70 | 8.7 |
| [0 −1 −2] | 0.30 | 20 |

The band at the electrons' edge, in eV from that edge, through k = (0, 0, 0.5):

| Distance (Å⁻¹) | Along [−1 0 0] | Along [0 1 −1] | Along (−0.55, 0.00, −0.83) |
| --- | --- | --- | --- |
| −0.24 | 0.2653 | 0.2402 | 0.1494 |
| −0.22 | 0.2339 | 0.2156 | 0.1343 |
| −0.20 | 0.2025 | 0.1896 | 0.1190 |
| −0.18 | 0.1712 | 0.1624 | 0.1033 |
| −0.16 | 0.1403 | 0.1343 | 0.0872 |
| −0.14 | 0.1105 | 0.1062 | 0.0710 |
| −0.12 | 0.0826 | 0.0794 | 0.0552 |
| −0.10 | 0.0575 | 0.0553 | 0.0402 |
| −0.08 | 0.0365 | 0.0351 | 0.0267 |
| −0.06 | 0.0201 | 0.0194 | 0.0154 |
| −0.04 | 0.0087 | 0.0084 | 0.0069 |
| −0.02 | 0.0020 | 0.0019 | 0.0016 |
| 0.00 | −0.0002 | −0.0002 | −0.0002 |
| 0.02 | 0.0020 | 0.0019 | 0.0016 |
| 0.04 | 0.0087 | 0.0084 | 0.0069 |
| 0.06 | 0.0201 | 0.0194 | 0.0154 |
| 0.08 | 0.0365 | 0.0351 | 0.0267 |
| 0.10 | 0.0575 | 0.0553 | 0.0402 |
| 0.12 | 0.0826 | 0.0794 | 0.0552 |
| 0.14 | 0.1105 | 0.1062 | 0.0710 |
| 0.16 | 0.1403 | 0.1343 | 0.0872 |
| 0.18 | 0.1712 | 0.1624 | 0.1033 |
| 0.20 | 0.2025 | 0.1896 | 0.1190 |
| 0.22 | 0.2339 | 0.2156 | 0.1343 |
| 0.24 | 0.2653 | 0.2402 | 0.1494 |

Its rises and masses are found in the same way.

| Along | Rise (meV) | Mass (mₑ) |
| --- | --- | --- |
| [−1 0 0] | 8.90 | 0.68 |
| [0 1 −1] | 8.60 | 0.71 |
| (−0.55, 0.00, −0.83) | 7.10 | 0.86 |

### Effective masses

The mass that counts for conduction averages over every valley and band that the carriers occupy. With one time τ between collisions, σ = ne²τ/m, so the calculated σ/τ and n give the tensor 1/m without any knowledge of τ.

For holes at 300 K, BoltzTraP2 returned these densities and conductivities, with σ/τ in 10¹⁶ S/(m s):

| Fermi level into the band (eV) | Holes per cm³ | xx | xy | xz | yy | yz | zz |
| --- | --- | --- | --- | --- | --- | --- | --- |
| −0.290 | 1.09×10¹⁶ | 0.0008 | 0.0000 | 0.0000 | 0.0043 | 0.0000 | 0.0000 |
| −0.270 | 2.35×10¹⁶ | 0.0016 | 0.0000 | 0.0000 | 0.0094 | 0.0000 | 0.0001 |
| −0.250 | 5.10×10¹⁶ | 0.0035 | 0.0000 | 0.0000 | 0.0203 | 0.0000 | 0.0002 |
| −0.230 | 1.11×10¹⁷ | 0.0077 | 0.0000 | 0.0000 | 0.0440 | 0.0000 | 0.0004 |
| −0.210 | 2.40×10¹⁷ | 0.0166 | 0.0000 | −0.0001 | 0.0953 | 0.0000 | 0.0009 |
| −0.190 | 5.19×10¹⁷ | 0.0361 | 0.0000 | −0.0002 | 0.2066 | 0.0000 | 0.0019 |
| −0.170 | 1.13×10¹⁸ | 0.0781 | 0.0000 | −0.0004 | 0.4477 | 0.0000 | 0.0041 |
| −0.150 | 2.44×10¹⁸ | 0.1691 | 0.0000 | −0.0010 | 0.9696 | 0.0000 | 0.0088 |
| −0.130 | 5.27×10¹⁸ | 0.3654 | 0.0000 | −0.0021 | 2.0980 | 0.0000 | 0.0190 |
| −0.110 | 1.14×10¹⁹ | 0.7870 | 0.0000 | −0.0044 | 4.5298 | 0.0000 | 0.0409 |
| −0.090 | 2.45×10¹⁹ | 1.6830 | 0.0000 | −0.0094 | 9.7364 | 0.0000 | 0.0872 |
| −0.070 | 5.23×10¹⁹ | 3.5440 | 0.0000 | −0.0193 | 20.7288 | 0.0000 | 0.1822 |

Between those rows, the 1.0×10¹⁷ holes per cm³ of a net doping of 10¹⁷ have this σ/τ, in the same unit:

```
    0.006946     0.000000    -0.000040
    0.000000     0.039799     0.000000
   -0.000040     0.000000     0.000362
```

Dividing by ne²/mₑ = 0.2818, also in that unit, gives 1/m in 1/mₑ:

```
    0.02465     0.00000    -0.00014
    0.00000     0.14123     0.00000
   -0.00014     0.00000     0.00129
```

Its principal masses are 7.1 along [−1 0 0], over 30 along [0 −1 0] and over 30 along [0 −1 −2]. The conductivity mass of grains side by side is their harmonic mean, 17.9 mₑ. The Fermi level lies 0.233 eV from the edge, inside the gap, where one parabolic band of free electrons would hold 3.11×10¹⁵ per cm³. The density-of-states mass is therefore (1.00×10¹⁷/3.11×10¹⁵)^(2/3) = 10.1 mₑ.

With four different tenths of the k-points left out of the fit, though never the two at the edges, the conductivity mass is 17.97, 17.98, 17.95 and 17.95. Its largest change, 0.031 mₑ, is taken as the error from the sampling.

For electrons at 300 K, BoltzTraP2 returned these densities and conductivities, with σ/τ in 10¹⁶ S/(m s):

| Fermi level into the band (eV) | Electrons per cm³ | xx | xy | xz | yy | yz | zz |
| --- | --- | --- | --- | --- | --- | --- | --- |
| −0.190 | 1.19×10¹⁶ | 0.0377 | 0.0000 | −0.0069 | 0.0449 | 0.0000 | 0.0319 |
| −0.170 | 2.58×10¹⁶ | 0.0817 | 0.0000 | −0.0150 | 0.0974 | 0.0000 | 0.0692 |
| −0.150 | 5.59×10¹⁶ | 0.1771 | 0.0000 | −0.0325 | 0.2109 | 0.0000 | 0.1498 |
| −0.130 | 1.21×10¹⁷ | 0.3834 | 0.0000 | −0.0703 | 0.4566 | 0.0000 | 0.3243 |
| −0.110 | 2.62×10¹⁷ | 0.8289 | 0.0000 | −0.1520 | 0.9872 | 0.0000 | 0.7007 |
| −0.090 | 5.65×10¹⁷ | 1.7864 | 0.0000 | −0.3279 | 2.1276 | 0.0000 | 1.5089 |
| −0.070 | 1.21×10¹⁸ | 3.8252 | 0.0000 | −0.7034 | 4.5561 | 0.0000 | 3.2250 |
| −0.050 | 2.56×10¹⁸ | 8.0831 | 0.0000 | −1.4911 | 9.6288 | 0.0000 | 6.7882 |
| −0.030 | 5.30×10¹⁸ | 16.6502 | 0.0000 | −3.0904 | 19.8379 | 0.0000 | 13.8721 |
| −0.010 | 1.05×10¹⁹ | 32.8100 | 0.0000 | −6.1521 | 39.1014 | 0.0000 | 26.9200 |
| +0.010 | 1.98×10¹⁹ | 60.5498 | 0.0000 | −11.5086 | 72.1699 | 0.0000 | 48.3476 |
| +0.030 | 3.45×10¹⁹ | 103.2080 | 0.0000 | −19.8549 | 122.9630 | 0.0000 | 78.8831 |
| +0.050 | 5.63×10¹⁹ | 162.5720 | 0.0000 | −31.3021 | 193.3980 | 0.0000 | 116.5760 |
| +0.070 | 8.69×10¹⁹ | 239.5650 | 0.0000 | −45.0581 | 284.1890 | 0.0000 | 157.7450 |

Between those rows, the 1.0×10¹⁷ electrons per cm³ of a net doping of 10¹⁷ have this σ/τ, in the same unit:

```
    0.3167     0.0000    -0.0581
    0.0000     0.3771     0.0000
   -0.0581     0.0000     0.2678
```

Dividing by ne²/mₑ = 0.2818, also in that unit, gives 1/m in 1/mₑ:

```
    1.124     0.000    -0.206
    0.000     1.338     0.000
   -0.206     0.000     0.950
```

Its principal masses are 0.75 along [−1 0 0], 0.79 along [0 −1 1] and 1.2 along (0.55, 0.00, 0.83). The conductivity mass of grains side by side is their harmonic mean, 0.879 mₑ. The Fermi level lies 0.135 eV from the edge, inside the gap, where one parabolic band of free electrons would hold 1.35×10¹⁷ per cm³. The density-of-states mass is therefore (1.00×10¹⁷/1.35×10¹⁷)^(2/3) = 0.817 mₑ.

With four different tenths of the k-points left out of the fit, though never the two at the edges, the conductivity mass is 0.8791, 0.8795, 0.8774 and 0.8801. Its largest change, 0.0017 mₑ, is taken as the error from the sampling. BoltzTraP2's four fits and sums, for both carriers, took 7 s on 4 CPUs (AMD EPYC).

Hotter carriers reach further from the edge, where a band is no longer a parabola and other valleys begin:

| Carriers | T (K) | Lightest | Middle | Heaviest | Conductivity mass | Density-of-states mass |
| --- | --- | --- | --- | --- | --- | --- |
| holes | 300 | 7.08 | over 30 | over 30 | 17.9 | 10.1 |
| holes | 600 | 8.12 | over 30 | over 30 | 22.0 | 7.91 |
| holes | 900 | 8.11 | over 30 | over 30 | 22.8 | 6.57 |
| electrons | 300 | 0.747 | 0.793 | 1.23 | 0.879 | 0.817 |
| electrons | 600 | 0.976 | 1.13 | 2.01 | 1.24 | 1.04 |
| electrons | 900 | 1.20 | 1.52 | 2.83 | 1.63 | 1.27 |

### The undoped crystal

A band holds carriers as N = 2(m kT/2πħ²)^(3/2) levels at its edge would, with m the density-of-states mass above. Heat then excites nᵢ = √(N_c N_v) exp(−E_g/2kT) of each kind. The gap is 4.072 + 2.472 = 6.544 eV, with the correction from the dielectric-dependent hybrid of r²SCAN, and is kept at its value for atoms at rest. Hybrids differ in how much exact exchange they mix in, and so in the gap. In the calculation of this polymorph's optics, HSE06 widens it by 4.802 − 4.024 = 0.778 eV. That would multiply nᵢ at 300 K by exp((2.472 − 0.778) eV/2kT), which is about 1.7×10¹⁴, and shows how uncertain nᵢ is.

| T (K) | N_c (per cm³) | N_v (per cm³) | E_g/2kT | nᵢ (per cm³) | Fermi level above the valence top (eV) |
| --- | --- | --- | --- | --- | --- |
| 300 | 1.85×10¹⁹ | 8.08×10²⁰ | 126.57 | 1.31×10⁻³⁵ | 3.321 |
| 600 | 7.56×10¹⁹ | 1.58×10²¹ | 63.29 | 1.13×10⁻⁷ | 3.351 |
| 900 | 1.87×10²⁰ | 2.20×10²¹ | 42.19 | 305 | 3.368 |

### The Hall effect

With one kind of carrier alone, a Hall measurement gives n/r in place of the carriers' density n. With one time between collisions, the factor r is 1 for a single parabolic band, and departs from it where bands are warped or where light and heavy carriers conduct together. The sums were taken on a mesh of 99×63×49. For each carrier, S is the sum of v²(−∂f/∂E) along an axis, in 1/mₑ, and A is that of the slopes times the band's curvature in the plane of two axes, in 1/mₑ². For a field along axis 3, r₃ = A₁₂/(S₁S₂), and likewise for the others. None is given where the carriers would have to move along an axis with a mass over 3, since they would hop. A time that changes with energy would raise r. The fit and these sums took 3 s on 16 CPUs (AMD EPYC).

For electrons, axes 1, 2 and 3 lie along [−1 0 0], [0 −1 1] and (−0.55, 0.00, −0.83).

| T (K) | Per cm³ | S₁ | S₂ | S₃ | A₂₃ | A₁₃ | A₁₂ | r₁ | r₂ | r₃ |
| --- | --- | --- | --- | --- | --- | --- | --- | --- | --- | --- |
| 300 | 10¹⁷ | 1.338 | 1.260 | 0.8133 | 1.070 | 1.133 | 1.736 | 1.04 | 1.04 | 1.03 |
| 300 | 10¹⁹ | 1.317 | 1.236 | 0.7777 | 1.007 | 1.071 | 1.682 | 1.05 | 1.05 | 1.03 |
| 300 | 10²⁰ | 1.138 | 1.018 | 0.5544 | 0.5954 | 0.6725 | 1.236 | 1.07 | 1.07 | 1.07 |
| 600 | 10¹⁷ | 1.025 | 0.8642 | 0.5214 | 0.5155 | 0.6060 | 1.012 | 1.17 | 1.13 | 1.14 |
| 600 | 10¹⁹ | 1.015 | 0.8517 | 0.5123 | 0.4983 | 0.5896 | 0.9896 | 1.17 | 1.13 | 1.14 |
| 600 | 10²⁰ | 0.9422 | 0.7585 | 0.4525 | 0.3824 | 0.4806 | 0.8248 | 1.16 | 1.13 | 1.15 |
| 900 | 10¹⁷ | 0.8322 | 0.6169 | 0.3922 | 0.3032 | 0.3977 | 0.6421 | 1.31 | 1.22 | 1.25 |
| 900 | 10¹⁹ | 0.8284 | 0.6120 | 0.3895 | 0.2984 | 0.3931 | 0.6343 | 1.31 | 1.22 | 1.25 |
| 900 | 10²⁰ | 0.7979 | 0.5726 | 0.3686 | 0.2620 | 0.3580 | 0.5731 | 1.31 | 1.22 | 1.25 |

### Limits

A mass's error bar is its largest change when a tenth of the k-points is left out of the fit. That covers the sampling alone, and not the functional or the model. Spin–orbit coupling is left out of S736, though heavy elements make up much of a band edge in the run that relaxed the cell, so that side's mass is uncertain. No Boltzmann mobility is given for holes. The holes' conductivity mass is over 3 electron masses, so they would go only about an atomic spacing between collisions, and band transport doesn't describe them. No Boltzmann mobility is given for electrons. It would need the static permittivity and the elastic constants of this cell from DFT. Whether the crystal can be doped is a question for its defects.

## Thermoelectric transport in Si3SnGeO9 (S736)

The bands are VASP's, in r²SCAN, with a Hubbard U where the polymorph has one.

The values are those of state S736, which stands for the polymorph. The bands, and any rates of scattering, are those of the calculation of the carriers.

### From the bands alone

The Seebeck coefficient S is the mean entropy that a carrier takes with it, over its charge. It depends on how the time between collisions changes with energy, and not on its size, so with few carriers, all of one kind, the bands nearly settle it. Rigid bands are filled to each doping. Two simple models show how much it hangs on the scattering: one time for all carriers, and a rate in proportion to the density of states, as sound waves give. σ/τ is the conductivity for each second of that one time. A mean S is tr(σS)/tr σ, in which each direction counts by its conductivity, so off-diagonal terms can put it outside the three entries shown. The second model's rate can turn the sign of S, which is that model's doing and no prediction. Where heat excites about as many carriers as the doping gives, electrons and holes cancel in S, which then hangs on the gap and on the ratio of their times.

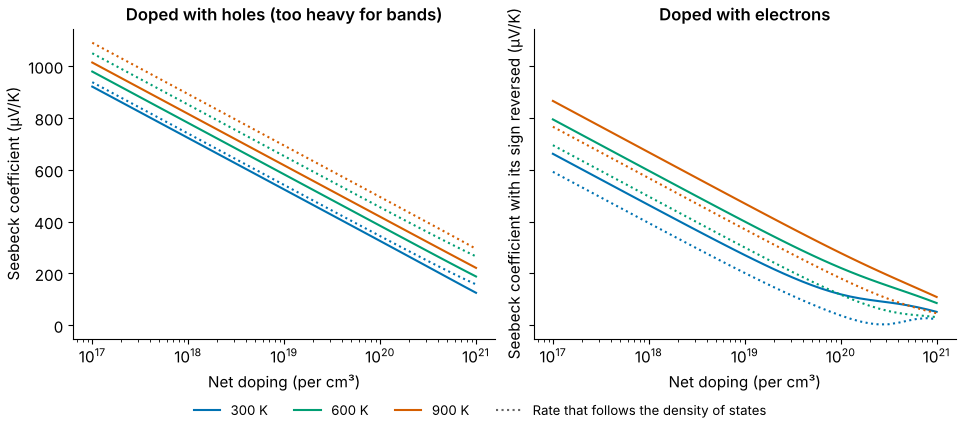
The Seebeck coefficient of Si3SnGeO9 (S736) from its bands alone, for grains side by side. Solid lines give every carrier the same time between collisions, and dotted ones a rate of scattering in proportion to the density of states. Where the carriers are too heavy for bands, the values are only formal.

With holes, which are too heavy for band transport, so that these are formal values, BoltzTraP2's sums give the following, with S in μV/K:

| T (K) | Net doping per cm³ | Fermi level into the band (eV) | S xx | S yy | S zz | Mean S | Mean S in the second model | σ/τ (S/(m s)) |
| --- | --- | --- | --- | --- | --- | --- | --- | --- |
| 300 | 10¹⁷ | −0.233 | +869 | +931 | +852 | +921 | +938 | 1.57×10¹⁴ |
| 300 | 3×10¹⁷ | −0.204 | +775 | +836 | +757 | +827 | +844 | 4.71×10¹⁴ |
| 300 | 10¹⁸ | −0.173 | +671 | +732 | +653 | +723 | +740 | 1.57×10¹⁵ |
| 300 | 3×10¹⁸ | −0.145 | +576 | +638 | +559 | +628 | +645 | 4.71×10¹⁵ |
| 300 | 10¹⁹ | −0.113 | +472 | +534 | +455 | +524 | +542 | 1.57×10¹⁶ |
| 300 | 3×10¹⁹ | −0.085 | +377 | +439 | +360 | +430 | +447 | 4.69×10¹⁶ |
| 300 | 10²⁰ | −0.053 | +273 | +335 | +256 | +325 | +344 | 1.55×10¹⁷ |
| 300 | 3×10²⁰ | −0.021 | +175 | +239 | +162 | +230 | +252 | 4.49×10¹⁷ |
| 300 | 10²¹ | +0.022 | +63 | +133 | +67 | +125 | +158 | 1.33×10¹⁸ |
| 600 | 10¹⁷ | −0.500 | +904 | +987 | +945 | +979 | +1050 | 1.28×10¹⁴ |
| 600 | 3×10¹⁷ | −0.443 | +810 | +892 | +850 | +885 | +955 | 3.83×10¹⁴ |
| 600 | 10¹⁸ | −0.381 | +706 | +789 | +746 | +781 | +851 | 1.28×10¹⁵ |
| 600 | 3×10¹⁸ | −0.324 | +611 | +694 | +652 | +686 | +757 | 3.83×10¹⁵ |
| 600 | 10¹⁹ | −0.262 | +507 | +590 | +548 | +582 | +653 | 1.28×10¹⁶ |
| 600 | 3×10¹⁹ | −0.204 | +412 | +495 | +454 | +488 | +559 | 3.83×10¹⁶ |
| 600 | 10²⁰ | −0.141 | +308 | +392 | +351 | +384 | +456 | 1.27×10¹⁷ |
| 600 | 3×10²⁰ | −0.081 | +211 | +297 | +260 | +290 | +363 | 3.75×10¹⁷ |
| 600 | 10²¹ | −0.005 | +98 | +195 | +173 | +188 | +266 | 1.19×10¹⁸ |
| 900 | 10¹⁷ | −0.775 | +921 | +1020 | +1013 | +1014 | +1091 | 1.24×10¹⁴ |
| 900 | 3×10¹⁷ | −0.690 | +826 | +926 | +918 | +920 | +996 | 3.71×10¹⁴ |
| 900 | 10¹⁸ | −0.597 | +722 | +822 | +815 | +816 | +892 | 1.24×10¹⁵ |
| 900 | 3×10¹⁸ | −0.512 | +628 | +727 | +720 | +721 | +797 | 3.71×10¹⁵ |
| 900 | 10¹⁹ | −0.418 | +524 | +623 | +616 | +617 | +694 | 1.24×10¹⁶ |
| 900 | 3×10¹⁹ | −0.332 | +429 | +529 | +522 | +523 | +599 | 3.71×10¹⁶ |
| 900 | 10²⁰ | −0.238 | +324 | +425 | +419 | +419 | +495 | 1.23×10¹⁷ |
| 900 | 3×10²⁰ | −0.148 | +227 | +330 | +328 | +325 | +400 | 3.69×10¹⁷ |
| 900 | 10²¹ | −0.040 | +115 | +227 | +235 | +222 | +295 | 1.21×10¹⁸ |

With four different tenths of the k-points left out of the fit, the mean S at 300 K and 10¹⁹ holes per cm³ is +524.2, +524.4, +524.1 and +524.2.

With electrons, BoltzTraP2's sums give the following, with S in μV/K:

| T (K) | Net doping per cm³ | Fermi level into the band (eV) | S xx | S yy | S zz | Mean S | Mean S in the second model | σ/τ (S/(m s)) |
| --- | --- | --- | --- | --- | --- | --- | --- | --- |
| 300 | 10¹⁷ | −0.135 | −670 | −670 | −640 | −662 | −592 | 3.21×10¹⁵ |
| 300 | 3×10¹⁷ | −0.106 | −575 | −575 | −545 | −567 | −498 | 9.61×10¹⁵ |
| 300 | 10¹⁸ | −0.075 | −472 | −472 | −442 | −464 | −395 | 3.20×10¹⁶ |
| 300 | 3×10¹⁸ | −0.046 | −379 | −379 | −348 | −371 | −301 | 9.55×10¹⁶ |
| 300 | 10¹⁹ | −0.012 | −280 | −279 | −247 | −271 | −202 | 3.13×10¹⁷ |
| 300 | 3×10¹⁹ | +0.025 | −198 | −196 | −162 | −188 | −117 | 8.93×10¹⁷ |
| 300 | 10²⁰ | +0.077 | −131 | −128 | −89 | −120 | −38 | 2.54×10¹⁸ |
| 300 | 3×10²⁰ | +0.139 | −95 | −94 | −74 | −89 | −3 | 5.88×10¹⁸ |
| 300 | 10²¹ | +0.236 | −42 | −55 | −63 | −52 | −24 | 1.55×10¹⁹ |
| 600 | 10¹⁷ | −0.343 | −801 | −806 | −767 | −795 | −695 | 2.26×10¹⁵ |
| 600 | 3×10¹⁷ | −0.286 | −706 | −712 | −673 | −700 | −600 | 6.79×10¹⁵ |
| 600 | 10¹⁸ | −0.223 | −602 | −608 | −569 | −596 | −497 | 2.26×10¹⁶ |
| 600 | 3×10¹⁸ | −0.166 | −508 | −514 | −475 | −502 | −403 | 6.77×10¹⁶ |
| 600 | 10¹⁹ | −0.103 | −406 | −412 | −373 | −400 | −300 | 2.23×10¹⁷ |
| 600 | 3×10¹⁹ | −0.043 | −316 | −322 | −285 | −311 | −209 | 6.54×10¹⁷ |
| 600 | 10²⁰ | +0.029 | −224 | −232 | −199 | −221 | −118 | 2.02×10¹⁸ |
| 600 | 3×10²⁰ | +0.107 | −150 | −164 | −144 | −154 | −57 | 5.27×10¹⁸ |
| 600 | 10²¹ | +0.221 | −69 | −97 | −88 | −86 | −31 | 1.40×10¹⁹ |
| 900 | 10¹⁷ | −0.584 | −860 | −880 | −847 | −866 | −766 | 1.73×10¹⁵ |
| 900 | 3×10¹⁷ | −0.499 | −766 | −786 | −753 | −771 | −672 | 5.19×10¹⁵ |
| 900 | 10¹⁸ | −0.406 | −662 | −682 | −649 | −668 | −568 | 1.73×10¹⁶ |
| 900 | 3×10¹⁸ | −0.320 | −568 | −587 | −554 | −573 | −474 | 5.18×10¹⁶ |
| 900 | 10¹⁹ | −0.226 | −464 | −484 | −452 | −470 | −371 | 1.72×10¹⁷ |
| 900 | 3×10¹⁹ | −0.139 | −371 | −391 | −359 | −377 | −278 | 5.09×10¹⁷ |
| 900 | 10²⁰ | −0.040 | −271 | −293 | −263 | −279 | −181 | 1.63×10¹⁸ |
| 900 | 3×10²⁰ | +0.060 | −184 | −209 | −185 | −195 | −105 | 4.49×10¹⁸ |
| 900 | 10²¹ | +0.196 | −90 | −125 | −102 | −109 | −46 | 1.22×10¹⁹ |

With four different tenths of the k-points left out of the fit, the mean S at 300 K and 10¹⁹ electrons per cm³ is −270.9, −271.1, −270.6 and −271.2.

### Limits

The error bar on a Seebeck coefficient from the bands alone is its largest change when a tenth of the k-points is left out of the fit. That covers the sampling alone, and not the functional or the model. Spin–orbit coupling is left out of S736, though heavy elements make up much of a band edge in the run that relaxed the cell, so that side's mass is uncertain. No power factor is given for holes. The holes' conductivity mass is over 3 electron masses, so they would go only about an atomic spacing between collisions, and band transport doesn't describe them. No power factor is given for electrons. It would need the static permittivity and the elastic constants of this cell from DFT. The holes are so heavy that they may hop, and the Seebeck coefficient of a band then doesn't apply. The bands are taken as rigid, and as they are at 0 K. Whether the crystal can be doped so far, or survives these temperatures, isn't decided here.
